# Simulated properties of LiGaPdI4, polymorph F3

The nominal charges in LiGaPdI4 are Li +1, Ga +1, Pd +2 and I -1. A structure search gave the polymorphs and their orderings their names. “The learned potential” is the interatomic potential of that search. Our DFT code, like VASP, is a plane-wave DFT code. These logs supplement a report on the compound, whose other calculations supply the inputs that aren't derived here.

F3-1, one ordering of polymorph F3, as relaxed in r²SCAN+rVV10 with no U, in fractional coordinates:
P1; a 7.464, b 8.142, c 14.840, α 74.5, β 89.9, γ 90.0
Li 0.674 0.476 0.567
Li 0.337 0.722 0.067
Li 0.673 0.965 0.567
Li 0.336 0.212 0.067
Ga 0.089 0.212 0.584
Ga 0.921 0.462 0.083
Ga 0.171 0.743 0.520
Ga 0.838 0.993 0.020
Pd 0.269 0.454 0.605
Pd 0.741 0.703 0.105
Pd 0.269 0.951 0.605
Pd 0.741 0.201 0.105
I 0.527 0.410 0.192
I 0.482 0.161 0.690
I 0.848 0.276 0.453
I 0.155 0.028 0.947
I 0.639 0.286 0.926
I 0.371 0.543 0.426
I 0.968 0.401 0.706
I 0.042 0.650 0.206
I 0.522 0.911 0.188
I 0.488 0.661 0.690
I 0.856 0.780 0.445
I 0.162 0.525 0.953
I 0.639 0.792 0.926
I 0.371 0.036 0.426
I 0.967 0.903 0.705
I 0.042 0.155 0.206
Li has 6 I at 2.94–3.11 Å; Ga has 3 I at 2.59–2.84 Å; Pd has 4 I at 2.67–2.87 Å; Ga–Pd contacts of 2.46–2.47 Å.
By those neighbours, the Li polyhedra share edges with one another and form chains; no two Ga share an anion; the Pd polyhedra share corners with one another and form chains. All the bonds between cations and anions together form sheets.

A calculation below may use another cell or other axes, or relax the structure again.

## Magnetism of LiGaPdI4, polymorph F3

These runs look for the magnetic ground state. They fix a Hubbard U, try several fillings of the open shells, and go on to compare spin orders where there are any to compare.

Starting structure, polymorph F3 (state F3-1), as r²SCAN+rVV10 relaxed it
atoms  volume (Å³ an atom)
28     31.042

Our DFT code, linear response in r²SCAN+U, polymorph F3, in a first state, with U in = Pd 4.0 eV, cell repeated 1×1×1
Crystal: 28 atoms, lattice volume = 869.166 Å³
Pd (atom 8 and its equivalents): n₀ = 9.4402, χ₀ = -0.1680 eV⁻¹, χ = -0.0859 eV⁻¹, U = 5.680 eV
Pd (atom 9 and its equivalents): n₀ = 9.4397, χ₀ = -0.1680 eV⁻¹, χ = -0.0859 eV⁻¹, U = 5.681 eV
Pd (atom 10 and its equivalents): n₀ = 9.4397, χ₀ = -0.1679 eV⁻¹, χ = -0.0858 eV⁻¹, U = 5.684 eV
Pd (atom 11 and its equivalents): n₀ = 9.4388, χ₀ = -0.1682 eV⁻¹, χ = -0.0860 eV⁻¹, U = 5.679 eV

U by element, polymorph F3. The U used comes from the state before the last search, as the mean over that element's sites, and the last column is how far it moves when recalculated in that search's lowest state
element  U used (eV)  from             change (eV)
Pd       5.68         linear response  no usable value

Occupation-matrix control in r²SCAN+U, polymorph F3, Pd with 8 electrons: 12 of 12 starts converged, and the lowest 12 end within 1 meV an ion of each other
above lowest (eV an ion)  gap (eV)  moments (μB)
0.0000                    1.04      Pd |m| 0.00 to 0.00

Our DFT code, U-ramping in r²SCAN+U, polymorph F3 (some columns)
ramp step   1: up U = 0.0000 eV  F+E_penalty+E_count = -164392.39174900 eV  (n_scf = 18, accepted)
ramp step   2: up U = 0.2500 eV  F+E_penalty+E_count = -164392.09320473 eV  (n_scf = 10, accepted)
ramp step   3: up U = 0.5000 eV  F+E_penalty+E_count = -164391.79783752 eV  (n_scf = 10, accepted)
ramp step   4: up U = 1.0000 eV  F+E_penalty+E_count = -164391.21665122 eV  (n_scf = 10, accepted)
ramp step   5: up U = 1.5000 eV  F+E_penalty+E_count = -164390.64821995 eV  (n_scf = 10, accepted)
ramp step   6: up U = 2.2500 eV  F+E_penalty+E_count = -164389.81953302 eV  (n_scf = 11, accepted)
ramp step   7: up U = 3.0000 eV  F+E_penalty+E_count = -164389.01961649 eV  (n_scf = 11, accepted)
ramp step   8: up U = 3.7500 eV  F+E_penalty+E_count = -164388.24842636 eV  (n_scf = 11, accepted)
ramp step   9: up U = 4.5000 eV  F+E_penalty+E_count = -164387.50583623 eV  (n_scf = 11, accepted)
ramp step  10: up U = 5.2500 eV  F+E_penalty+E_count = -164386.79162765 eV  (n_scf = 11, accepted)
ramp step  11: up U = 5.6800 eV  F+E_penalty+E_count = -164386.39483043 eV  (n_scf = 10, accepted)

The routes to the ground state at that U, polymorph F3. Each is named for its start, which the run is free to leave. The fillings tried have the nominal charge's count of electrons, or one within an electron of it. Where none of them beat the state that the search began with, an element's lowest filling is that state's
route                          E (eV)         gap (eV)  moments (μB)
lowest of all                  -164386.39483  1.042     Pd +0.00,+0.00,-0.00,+0.00
each element's lowest filling  -164386.39482  1.042     Pd +0.00,+0.00,+0.00,+0.00
Our code's search              -164386.39483  1.042     Pd +0.00,+0.00,+0.00,+0.00
U-ramping                      -164386.39483  1.042     Pd -0.00,-0.00,-0.00,+0.00

### Limits

An order is the lowest only among the collinear ones that were tried, and on the one state of the open shells that they started from. Any temperature is for classical spins with fitted couplings. For an open f shell that isn't half filled, those leave out the shell's large anisotropy, and the temperature is no prediction.

## Charges and bonding of LiGaPdI4 in polymorph F3

Values are for ordering F3-1 (P1) alone. It stands for 100% of this polymorph's weight at 300 K, which includes any orderings that have no DFT of their own.

Bader's analysis divides space at the surfaces across which the electron density has no gradient, so that each nucleus has a basin. The basins were found in the density of all electrons, rebuilt from the projector-augmented waves, with the weights of Yu and Trinkle in critic2. The smooth valence density was then added up in them, since a grid can't resolve the cusps at the nuclei.

The cell has 28 atoms, and these vectors in Å, which fix the axes x, y and z and all fractional coordinates: a₁ = (7.4637, -0.0015, 0.0010); a₂ = (-0.0010, 8.1420, 0.0350); a₃ = (0.0145, 4.1214, 14.3204). The density is that of r²SCAN+rVV10 in VASP at 600 eV, on a 3×2×2 mesh of k-points, and is tabulated on a grid of 128×144×250 points.

```
       N       E                     dE             d eps       ncg     rms          rms(c)
DAV:   1    -0.553078562587E+03   -0.55308E+03   -0.72718E+00  3416   0.138E+01    0.691E+00
DAV:   2    -0.552967619969E+03    0.11094E+00   -0.77270E-01  3872   0.104E+01    0.471E+00
DAV:   3    -0.552975689015E+03   -0.80690E-02   -0.21157E-01  3680   0.420E+00    0.339E+00
DAV:   4    -0.552980638444E+03   -0.49494E-02   -0.61246E-02  4576   0.933E-01    0.286E+00
DAV:   5    -0.552981777767E+03   -0.11393E-02   -0.45050E-02  4328   0.862E-01    0.226E+00
DAV:   6    -0.552979173930E+03    0.26038E-02   -0.10842E-02  3968   0.764E-01    0.772E-01
DAV:   7    -0.552981053552E+03   -0.18796E-02   -0.30201E-03  3704   0.493E-01    0.106E+00
DAV:   8    -0.552981764802E+03   -0.71125E-03   -0.15468E-03  4216   0.104E-01    0.179E+00
DAV:   9    -0.552981241996E+03    0.52281E-03   -0.39980E-04  3640   0.801E-02    0.135E+00
DAV:  10    -0.552980646092E+03    0.59590E-03   -0.21642E-04  3904   0.864E-02    0.872E-01
DAV:  11    -0.552980255327E+03    0.39076E-03   -0.87273E-05  3296   0.369E-02    0.507E-01
DAV:  12    -0.552980227871E+03    0.27456E-04   -0.87263E-06  2064   0.179E-02    0.484E-01
DAV:  13    -0.552979919074E+03    0.30880E-03   -0.18122E-05  2160   0.518E-02    0.151E-01
DAV:  14    -0.552979959788E+03   -0.40714E-04   -0.25843E-05  2296   0.303E-02    0.181E-01
DAV:  15    -0.552979839760E+03    0.12003E-03   -0.28877E-05  2592   0.260E-02    0.507E-02
DAV:  16    -0.552979847960E+03   -0.82000E-05   -0.26915E-06  1800   0.113E-02
   1 F= -.55297985E+03 E0= -.55297985E+03  d E =-.549863E-14
```

This is critic2's table, with the atoms in order of atomic number. Volumes are in bohr³, each of 0.14818 Å³. The last column has the valence electrons in each basin, and the columns cp, ncp and mult, which label the sites, aren't used. Nor are Pop and Lap, the sums of the whole density and its Laplacian, which the cusps spoil.

```
* Integrated atomic properties
# Integrable properties 1 to 4
# Id   cp   ncp   Name  Z   mult     Volume            Pop             Lap          electrons
  1    1    1      Li   3   --   2.81787922E+01  2.09602011E+00  6.35885457E-02  2.09576878E+00
  2    2    2      Li   3   --   2.81193112E+01  2.09645813E+00 -2.29538619E-01  2.09593661E+00
  3    3    3      Li   3   --   2.81370256E+01  2.09606065E+00  4.24826831E-02  2.09598680E+00
  4    4    4      Li   3   --   2.81353763E+01  2.09649416E+00 -1.31186998E-01  2.09609722E+00
  5    5    5      Ga   31  --   9.87484456E+01  2.90984318E+01 -4.03715308E-01  1.20625442E+01
  6    6    6      Ga   31  --   9.88507362E+01  2.94189719E+01 -7.86369181E-01  1.20656937E+01
  7    7    7      Ga   31  --   1.00965524E+02  4.08687030E+01 -4.97561263E-01  1.20725131E+01
  8    8    8      Ga   31  --   1.00781287E+02  3.06438400E+01  1.74373238E-02  1.20678023E+01
  9    9    9      Pd   46  --   1.34422331E+02  4.45953644E+01  3.14962185E-01  1.81799613E+01
  10   10   10     Pd   46  --   1.34425969E+02  4.57811037E+01  1.04614204E-01  1.81801403E+01
  11   11   11     Pd   46  --   1.33418082E+02  4.47742070E+01 -5.06072255E-02  1.81723043E+01
  12   12   12     Pd   46  --   1.33447950E+02  4.62251824E+01  6.82777958E-03  1.81710410E+01
  13   13   13     I    53  --   2.97559624E+02  5.17924950E+01  1.49595909E-01  7.46063790E+00
  14   14   14     I    53  --   2.93607667E+02  5.16452221E+01  1.08378634E-01  7.45309939E+00
  15   15   15     I    53  --   3.18706460E+02  5.18487805E+01 -1.57513016E+00  7.50728716E+00
  16   16   16     I    53  --   3.16003497E+02  5.19096108E+01  1.54176168E+00  7.50100822E+00
  17   17   17     I    53  --   2.94687789E+02  5.17521943E+01 -4.76431327E-01  7.33885224E+00
  18   18   18     I    53  --   2.94238878E+02  5.14653813E+01  9.07563922E-01  7.33408843E+00
  19   19   19     I    53  --   2.95045198E+02  5.17069310E+01 -4.00149723E-01  7.34946016E+00
  20   20   20     I    53  --   2.94551290E+02  5.15959366E+01  6.86797534E-01  7.34964534E+00
  21   21   21     I    53  --   2.94697368E+02  5.29220815E+01 -2.46034307E-01  7.47673262E+00
  22   22   22     I    53  --   2.99264372E+02  5.16213145E+01 -9.77079272E-02  7.48366414E+00
  23   23   23     I    53  --   3.18441599E+02  5.16751013E+01  1.42586988E+00  7.50205014E+00
  24   24   24     I    53  --   3.21577958E+02  5.31280867E+01 -1.64132917E+00  7.50990298E+00
  25   25   25     I    53  --   2.94369453E+02  5.16554377E+01  5.30775885E-01  7.33472830E+00
  26   26   26     I    53  --   2.94792107E+02  5.14650234E+01 -5.01170813E-01  7.33939963E+00
  27   27   27     I    53  --   2.95023013E+02  5.16860168E+01  6.45437037E-01  7.35188010E+00
  28   28   28     I    53  --   2.95228404E+02  5.16284972E+01  4.90838818E-01  7.35177330E+00
------------------------------------------------------------------------------------------------
  Sum                            5.86542551E+03  1.14928895E+03 -1.93551841E-11  2.48000000E+02
```

critic2 took 17.4 s, reading the grids included, with 16 threads (AMD EPYC).

The basins hold 248.000 of the cell's 248 valence electrons, and fill 869.17 of its 869.17 Å³. An atom's charge is the valence count that the calculation gives it, less the electrons N in its basin. Its radius is that of a sphere of the basin's volume.

| Site | Atoms | Fractional position | Valence | N | Charge (e) | Volume (Å³) | Radius (Å) |
| --- | --- | --- | --- | --- | --- | --- | --- |
| Li1 | 1 | 0.326 0.043 0.433 | 3 | 2.096 | +0.904 | 4.18 | 1.00 |
| Li2 | 1 | 0.663 0.790 0.933 | 3 | 2.096 | +0.904 | 4.17 | 1.00 |
| Li3 | 1 | 0.327 0.532 0.433 | 3 | 2.096 | +0.904 | 4.17 | 1.00 |
| Li4 | 1 | 0.664 0.279 0.933 | 3 | 2.096 | +0.904 | 4.17 | 1.00 |
| Ga1 | 1 | 0.911 0.796 0.416 | 13 | 12.062 | +0.938 | 14.63 | 1.52 |
| Ga2 | 1 | 0.079 0.545 0.917 | 13 | 12.066 | +0.934 | 14.65 | 1.52 |
| Ga3 | 1 | 0.829 0.263 0.480 | 13 | 12.072 | +0.928 | 14.96 | 1.53 |
| Ga4 | 1 | 0.162 0.013 0.980 | 13 | 12.068 | +0.932 | 14.93 | 1.53 |
| Pd1 | 1 | 0.731 0.059 0.395 | 18 | 18.180 | -0.180 | 19.92 | 1.68 |
| Pd2 | 1 | 0.259 0.808 0.895 | 18 | 18.180 | -0.180 | 19.92 | 1.68 |
| Pd3 | 1 | 0.731 0.556 0.395 | 18 | 18.172 | -0.172 | 19.77 | 1.68 |
| Pd4 | 1 | 0.259 0.306 0.895 | 18 | 18.171 | -0.171 | 19.77 | 1.68 |
| I1 | 1 | 0.473 0.602 0.808 | 7 | 7.461 | -0.461 | 44.09 | 2.19 |
| I2 | 1 | 0.518 0.851 0.310 | 7 | 7.453 | -0.453 | 43.51 | 2.18 |
| I3 | 1 | 0.152 0.729 0.547 | 7 | 7.507 | -0.507 | 47.23 | 2.24 |
| I4 | 1 | 0.845 0.975 0.053 | 7 | 7.501 | -0.501 | 46.83 | 2.24 |
| I5 | 1 | 0.361 0.212 0.073 | 7 | 7.339 | -0.339 | 43.67 | 2.18 |
| I6 | 1 | 0.629 0.969 0.574 | 7 | 7.334 | -0.334 | 43.60 | 2.18 |
| I7 | 1 | 0.032 0.107 0.294 | 7 | 7.349 | -0.349 | 43.72 | 2.19 |
| I8 | 1 | 0.958 0.855 0.794 | 7 | 7.350 | -0.350 | 43.65 | 2.18 |
| I9 | 1 | 0.478 0.099 0.812 | 7 | 7.477 | -0.477 | 43.67 | 2.18 |
| I10 | 1 | 0.512 0.351 0.310 | 7 | 7.484 | -0.484 | 44.35 | 2.20 |
| I11 | 1 | 0.144 0.225 0.555 | 7 | 7.502 | -0.502 | 47.19 | 2.24 |
| I12 | 1 | 0.838 0.478 0.047 | 7 | 7.510 | -0.510 | 47.65 | 2.25 |
| I13 | 1 | 0.361 0.718 0.074 | 7 | 7.335 | -0.335 | 43.62 | 2.18 |
| I14 | 1 | 0.629 0.462 0.574 | 7 | 7.339 | -0.339 | 43.68 | 2.18 |
| I15 | 1 | 0.033 0.609 0.295 | 7 | 7.352 | -0.352 | 43.72 | 2.19 |
| I16 | 1 | 0.958 0.361 0.794 | 7 | 7.352 | -0.352 | 43.75 | 2.19 |

For an error bar the charges were found again in r²SCAN with lighter settings: 500 eV, a 2×2×1 mesh, a grid of 108×120×216 points and no rVV10.

```
* Integrated atomic properties
# Integrable properties 1 to 4
# Id   cp   ncp   Name  Z   mult     Volume            Pop             Lap          electrons
  1    1    1      Li   3   --   2.83799521E+01  2.09549505E+00 -1.97020371E-03  2.09602663E+00
  2    2    2      Li   3   --   2.83001539E+01  2.09505857E+00  1.88339586E-01  2.09596197E+00
  3    3    3      Li   3   --   2.83439919E+01  2.09555783E+00  7.33251631E-03  2.09630240E+00
  4    4    4      Li   3   --   2.83300571E+01  2.09536406E+00  5.36374931E-02  2.09631941E+00
  5    5    5      Ga   31  --   9.83240581E+01  2.86842303E+01  4.68424100E-01  1.20524265E+01
  6    6    6      Ga   31  --   9.84428355E+01  2.86172144E+01  1.37343269E-01  1.20560089E+01
  7    7    7      Ga   31  --   1.00453705E+02  2.85161331E+01 -2.90369547E-01  1.20619208E+01
  8    8    8      Ga   31  --   1.00258733E+02  2.85049280E+01 -4.82634683E-01  1.20567886E+01
  9    9    9      Pd   46  --   1.34402974E+02  4.65271417E+01 -1.80785104E+00  1.81802949E+01
  10   10   10     Pd   46  --   1.34415062E+02  4.73769160E+01  2.44740665E+00  1.81806474E+01
  11   11   11     Pd   46  --   1.33293561E+02  4.55645534E+01 -3.75687737E+00  1.81719348E+01
  12   12   12     Pd   46  --   1.33327682E+02  4.69110174E+01  3.45081840E-01  1.81705516E+01
  13   13   13     I    53  --   2.97481873E+02  5.21466665E+01  2.22689968E-01  7.46111304E+00
  14   14   14     I    53  --   2.93574777E+02  1.15864000E+02 -2.73650728E+00  7.45407513E+00
  15   15   15     I    53  --   3.18734418E+02  5.15537684E+01  2.31525206E+00  7.50914543E+00
  16   16   16     I    53  --   3.16056748E+02  5.17795990E+01 -1.71769522E+00  7.50282799E+00
  17   17   17     I    53  --   2.94870966E+02  5.21136897E+01  6.81633309E+00  7.34243328E+00
  18   18   18     I    53  --   2.94368202E+02  5.53050293E+01 -4.36134851E+00  7.33700923E+00
  19   19   19     I    53  --   2.95200772E+02  5.10235193E+01 -2.53716400E-01  7.35300955E+00
  20   20   20     I    53  --   2.94701074E+02  5.08130305E+01  9.24205891E-01  7.35319648E+00
  21   21   21     I    53  --   2.94688876E+02  5.15437465E+01  3.27509272E-02  7.47829806E+00
  22   22   22     I    53  --   2.99246744E+02  5.27847866E+01  1.66970002E+01  7.48515613E+00
  23   23   23     I    53  --   3.18513943E+02  5.20153208E+01 -1.96215963E+00  7.50416328E+00
  24   24   24     I    53  --   3.21583996E+02  5.12627158E+01  1.22745692E+00  7.51173540E+00
  25   25   25     I    53  --   2.94501815E+02  6.29683777E+01 -1.62858707E+01  7.33742896E+00
  26   26   26     I    53  --   2.94995376E+02  5.21636911E+01  3.91054112E+00  7.34318385E+00
  27   27   27     I    53  --   2.95206146E+02  5.14075025E+01 -1.61809804E+00  7.35605974E+00
  28   28   28     I    53  --   2.95427012E+02  5.08911616E+01 -5.18697021E-01  7.35598448E+00
------------------------------------------------------------------------------------------------
  Sum                            5.86542551E+03  1.21472022E+03 -4.31252811E-11  2.48000004E+02
```

critic2 took 11.1 s, reading the grids included, with 16 threads (AMD EPYC).

Then they were found with those settings in the hybrid HSE06.

```
       N       E                     dE             d eps       ncg     rms          rms(c)
DAV:   1    -0.933782614380E+02   -0.93378E+02   -0.36403E+00  1568   0.126E+01    0.469E+00
DAV:   2    -0.934739429072E+02   -0.95681E-01   -0.83216E-01  1632   0.573E+00    0.421E+00
DAV:   3    -0.934677717792E+02    0.61711E-02   -0.88573E-02  1808   0.186E+00    0.404E+00
DAV:   4    -0.934692585923E+02   -0.14868E-02   -0.24530E-02  1464   0.770E-01    0.329E+00
DAV:   5    -0.934697983899E+02   -0.53980E-03   -0.24086E-03   848   0.463E-01    0.259E+00
DAV:   6    -0.934697695898E+02    0.28800E-04   -0.15279E-03   712   0.338E-01    0.203E+00
DAV:   7    -0.934701924853E+02   -0.42290E-03   -0.29420E-03   896   0.182E-01    0.156E+00
DAV:   8    -0.934704304148E+02   -0.23793E-03   -0.41190E-04   608   0.146E-01    0.119E+00
DAV:   9    -0.934706004933E+02   -0.17008E-03   -0.74851E-04   624   0.131E-01    0.102E+00
DAV:  10    -0.934707249230E+02   -0.12443E-03   -0.25158E-04   580   0.115E-01    0.780E-01
DAV:  11    -0.934708097996E+02   -0.84877E-04   -0.23562E-04   592   0.109E-01    0.602E-01
DAV:  12    -0.934708708694E+02   -0.61070E-04   -0.19658E-04   568   0.981E-02    0.465E-01
DAV:  13    -0.934709139174E+02   -0.43048E-04   -0.16748E-04   556   0.956E-02    0.362E-01
DAV:  14    -0.934709469031E+02   -0.32986E-04   -0.14329E-04   556   0.798E-02
   1 F= -.93470947E+02 E0= -.93470947E+02  d E =-.318944E-38
```

```
* Integrated atomic properties
# Integrable properties 1 to 4
# Id   cp   ncp   Name  Z   mult     Volume            Pop             Lap          electrons
  1    1    1      Li   3   --   2.88945025E+01  2.10388592E+00 -1.05675238E-01  2.10413037E+00
  2    2    2      Li   3   --   2.88203625E+01  2.10361265E+00  1.10306313E-01  2.10421764E+00
  3    3    3      Li   3   --   2.88553528E+01  2.10394944E+00 -3.00738260E-01  2.10440763E+00
  4    4    4      Li   3   --   2.88380868E+01  2.10373428E+00 -9.15910955E-02  2.10439773E+00
  5    5    5      Ga   31  --   9.63715250E+01  2.86096544E+01  4.59979480E-01  1.19793071E+01
  6    6    6      Ga   31  --   9.64826305E+01  2.85423312E+01  1.47827112E-01  1.19827436E+01
  7    7    7      Ga   31  --   9.84675474E+01  2.84409998E+01 -2.74805654E-01  1.19880557E+01
  8    8    8      Ga   31  --   9.82737467E+01  2.84297803E+01 -4.70862188E-01  1.19830141E+01
  9    9    9      Pd   46  --   1.36295778E+02  4.65932234E+01 -1.69589333E+00  1.82441574E+01
  10   10   10     Pd   46  --   1.36307464E+02  4.74419593E+01  3.62800875E+00  1.82443293E+01
  11   11   11     Pd   46  --   1.35158802E+02  4.56287114E+01 -3.98712836E+00  1.82355713E+01
  12   12   12     Pd   46  --   1.35197646E+02  4.69772526E+01  1.26257423E-01  1.82342731E+01
  13   13   13     I    53  --   2.97196845E+02  5.21417633E+01 -1.12916297E+00  7.45574339E+00
  14   14   14     I    53  --   2.93185963E+02  1.15858349E+02 -2.74335916E+00  7.44778963E+00
  15   15   15     I    53  --   3.18727793E+02  5.15565698E+01  2.44778865E+00  7.51216088E+00
  16   16   16     I    53  --   3.16003535E+02  5.17817159E+01 -1.69882888E+00  7.50535940E+00
  17   17   17     I    53  --   2.94934139E+02  5.21159854E+01  6.83617812E+00  7.34568965E+00
  18   18   18     I    53  --   2.94401348E+02  5.53069778E+01 -2.93281147E+00  7.33991247E+00
  19   19   19     I    53  --   2.95044431E+02  5.10248701E+01 -2.77304946E-01  7.35447714E+00
  20   20   20     I    53  --   2.94536847E+02  5.08144298E+01  9.62286872E-01  7.35457700E+00
  21   21   21     I    53  --   2.94367512E+02  5.15382604E+01  2.00645280E-01  7.47200435E+00
  22   22   22     I    53  --   2.99031216E+02  5.27801496E+01  1.59039054E+01  7.47976720E+00
  23   23   23     I    53  --   3.18475322E+02  5.20178153E+01 -1.96391506E+00  7.50707457E+00
  24   24   24     I    53  --   3.21595849E+02  5.12657631E+01  1.25671325E+00  7.51507850E+00
  25   25   25     I    53  --   2.94543876E+02  6.29705592E+01 -1.61870137E+01  7.34052208E+00
  26   26   26     I    53  --   2.95056570E+02  5.21659937E+01  3.97960289E+00  7.34622631E+00
  27   27   27     I    53  --   2.95072831E+02  5.14091012E+01 -1.69790467E+00  7.35758995E+00
  28   28   28     I    53  --   2.95287986E+02  5.08924983E+01 -5.02504582E-01  7.35742668E+00
------------------------------------------------------------------------------------------------
  Sum                            5.86542551E+03  1.21471990E+03 -2.50274246E-11  2.48000004E+02
```

The error bar is the root of the sum of the squares of the two changes in each element's mean. It covers the settings and the choice between these two functionals, and not the choice of how to divide space.

| Element | First run (e) | Lighter settings (e) | HSE06 (e) | ± |
| --- | --- | --- | --- | --- |
| Li | +0.904 | +0.904 | +0.896 | 0.008 |
| Ga | +0.933 | +0.943 | +1.017 | 0.074 |
| Pd | -0.176 | -0.176 | -0.240 | 0.064 |
| I | -0.415 | -0.418 | -0.418 | 0.003 |

Hirshfeld's rule divides space otherwise. It shares the density at each point among the atoms in proportion to their free, neutral densities, and usually gives smaller charges. Here it was applied to the smooth valence density of the first run.

```
* Integrated atomic properties
# Integrable properties 1 to 4
# Id   cp   ncp   Name  Z   mult     Volume            Pop             Lap          electrons
  1    1    1      Li   3   --   1.13078103E+02  2.97253614E+00  1.54405171E+00  2.93272757E+00
  2    2    2      Li   3   --   1.12784890E+02  2.97332513E+00  1.54261231E+00  2.93309917E+00
  3    3    3      Li   3   --   1.12817233E+02  2.97286769E+00  1.54427266E+00  2.93311043E+00
  4    4    4      Li   3   --   1.12835851E+02  2.97309405E+00  1.54097457E+00  2.93295588E+00
  5    5    5      Ga   31  --   1.47796333E+02  2.99399283E+01  1.26079051E+00  1.28767084E+01
  6    6    6      Ga   31  --   1.48039005E+02  3.02594800E+01  1.25770695E+00  1.28790190E+01
  7    7    7      Ga   31  --   1.51155187E+02  4.17004504E+01  1.19913117E+00  1.28771959E+01
  8    8    8      Ga   31  --   1.50937597E+02  3.14774811E+01  1.26706369E+00  1.28742203E+01
  9    9    9      Pd   46  --   1.22921551E+02  4.42146930E+01 -1.62591585E+00  1.77780532E+01
  10   10   10     Pd   46  --   1.22900657E+02  4.54000809E+01 -1.63703688E+00  1.77778720E+01
  11   11   11     Pd   46  --   1.22828383E+02  4.44008748E+01 -1.62513537E+00  1.77777079E+01
  12   12   12     Pd   46  --   1.22883812E+02  4.58528497E+01 -1.63608092E+00  1.77774189E+01
  13   13   13     I    53  --   2.64151063E+02  5.14701093E+01 -2.47895501E-01  7.15851281E+00
  14   14   14     I    53  --   2.61845847E+02  5.13259916E+01 -2.34097347E-01  7.15473282E+00
  15   15   15     I    53  --   2.80586176E+02  5.13836141E+01 -5.73511636E-01  7.06757930E+00
  16   16   16     I    53  --   2.76442353E+02  5.14502733E+01 -5.74894912E-01  7.06687122E+00
  17   17   17     I    53  --   2.68272527E+02  5.14839299E+01 -1.72385639E-01  7.09088568E+00
  18   18   18     I    53  --   2.68303784E+02  5.12016420E+01 -1.62862630E-01  7.09062903E+00
  19   19   19     I    53  --   2.70178956E+02  5.14295809E+01 -1.70829167E-01  7.09344673E+00
  20   20   20     I    53  --   2.69772954E+02  5.13190677E+01 -1.71104765E-01  7.09412715E+00
  21   21   21     I    53  --   2.62330211E+02  5.25835616E+01 -2.47600338E-01  7.16069738E+00
  22   22   22     I    53  --   2.65133624E+02  5.12804057E+01 -2.59627000E-01  7.16452735E+00
  23   23   23     I    53  --   2.78089102E+02  5.12156138E+01 -5.58704808E-01  7.06734921E+00
  24   24   24     I    53  --   2.82621848E+02  5.26615567E+01 -5.77497053E-01  7.06861139E+00
  25   25   25     I    53  --   2.68404645E+02  5.13913498E+01 -1.71924627E-01  7.09091979E+00
  26   26   26     I    53  --   2.68322025E+02  5.11965492E+01 -1.65056775E-01  7.09122337E+00
  27   27   27     I    53  --   2.69958648E+02  5.14074635E+01 -1.72898788E-01  7.09466484E+00
  28   28   28     I    53  --   2.70033141E+02  5.13505777E+01 -1.71543567E-01  7.09513298E+00
------------------------------------------------------------------------------------------------
  Sum                            5.86542551E+03  1.14928895E+03 -2.26353492E-10  2.48000000E+02
```

critic2 took 29.7 s, reading the grids included, with 16 threads (AMD EPYC).

| Element | Valence | Mean N | Hirshfeld charge (e) | Bader charge (e) |
| --- | --- | --- | --- | --- |
| Li | 3 | 2.933 | +0.067 | +0.904 |
| Ga | 13 | 12.877 | +0.123 | +0.933 |
| Pd | 18 | 17.778 | +0.222 | -0.176 |
| I | 7 | 7.103 | -0.103 | -0.415 |

The nominal charges are oxidation states that were assumed with the composition, and not calculated, so they need not be this structure's. Against them the mean Bader charges are Li +0.90 for +1 (90%), Ga +0.93 for +1 (93%), Pd -0.18 for +2 (the opposite sign) and I -0.42 for -1 (42%).

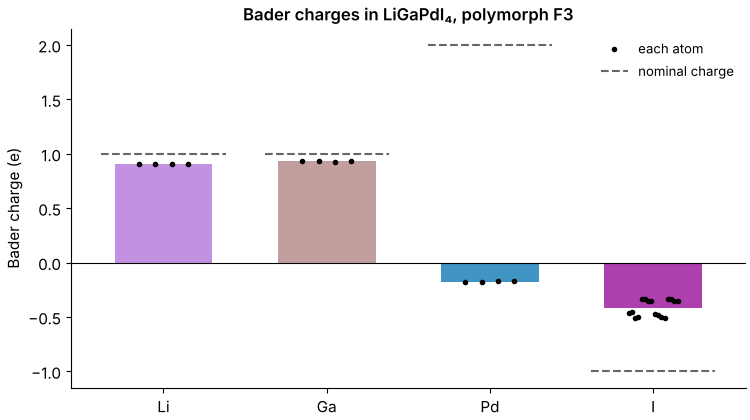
The Bader charge of each atom (dots) and each element's mean (bars), with the assumed nominal charges (dashed).

Neighbours are pairs with no third atom in the sphere that they span, and within 1.2 times either atom's nearest distance, with each distance scaled by the two covalent radii. A contact with under a fifth of the density of the densest one between the same elements is left out, as is one whose line dips twice. Along each pair's straight line the density of all electrons was interpolated, and its least value found. That lies close to the bond critical point of an unbent bond. It is low where closed shells touch, and higher where electrons are shared. Its place divides the distance into two radii.

| Pair | Distance (Å) | In the cell | Least density (e/Å³) | First radius (Å) | Second radius (Å) |
| --- | --- | --- | --- | --- | --- |
| Ga2–Pd4 | 2.464 | 1 | 0.447 | 1.11 | 1.36 |
| Ga1–Pd3 | 2.465 | 1 | 0.445 | 1.11 | 1.36 |
| Ga2–Pd2 | 2.466 | 1 | 0.445 | 1.11 | 1.36 |
| Ga1–Pd1 | 2.469 | 1 | 0.442 | 1.11 | 1.36 |
| Ga3–Pd1 | 2.471 | 1 | 0.442 | 1.11 | 1.36 |
| Ga3–Pd3 | 2.473 | 1 | 0.440 | 1.11 | 1.36 |
| Ga4–Pd2 | 2.473 | 1 | 0.440 | 1.11 | 1.36 |
| Ga4–Pd4 | 2.475 | 1 | 0.439 | 1.11 | 1.36 |
| Pd1–I6 | 2.668 | 1 | 0.425 | 1.28 | 1.39 |
| Pd4–I5 | 2.668 | 1 | 0.425 | 1.28 | 1.39 |
| Pd2–I13 | 2.669 | 1 | 0.424 | 1.28 | 1.39 |
| Pd3–I14 | 2.669 | 1 | 0.424 | 1.28 | 1.39 |
| Pd1–I7 | 2.670 | 1 | 0.424 | 1.25 | 1.42 |
| Pd2–I8 | 2.670 | 1 | 0.424 | 1.25 | 1.42 |
| Pd3–I15 | 2.670 | 1 | 0.424 | 1.25 | 1.42 |
| Pd4–I16 | 2.670 | 1 | 0.424 | 1.25 | 1.42 |
| Pd2–I9 | 2.861 | 1 | 0.293 | 1.32 | 1.54 |
| Pd3–I2 | 2.862 | 1 | 0.294 | 1.32 | 1.55 |
| Pd4–I9 | 2.863 | 1 | 0.292 | 1.32 | 1.55 |
| Pd1–I2 | 2.864 | 1 | 0.293 | 1.32 | 1.55 |
| Pd3–I10 | 2.871 | 1 | 0.288 | 1.32 | 1.55 |
| Pd4–I1 | 2.871 | 1 | 0.288 | 1.32 | 1.55 |
| Pd1–I10 | 2.873 | 1 | 0.287 | 1.32 | 1.55 |
| Pd2–I1 | 2.873 | 1 | 0.287 | 1.32 | 1.55 |
| Ga4–I4 | 2.585 | 1 | 0.444 | 1.11 | 1.47 |
| Ga1–I3 | 2.588 | 1 | 0.439 | 1.11 | 1.48 |
| Ga3–I11 | 2.588 | 1 | 0.442 | 1.11 | 1.48 |
| Ga2–I12 | 2.591 | 1 | 0.436 | 1.11 | 1.48 |
| Ga1–I7 | 2.821 | 1 | 0.296 | 1.21 | 1.61 |
| Ga2–I8 | 2.821 | 1 | 0.296 | 1.21 | 1.61 |
| Ga2–I16 | 2.826 | 1 | 0.294 | 1.22 | 1.61 |
| Ga1–I15 | 2.828 | 1 | 0.293 | 1.22 | 1.61 |
| Ga3–I6 | 2.838 | 1 | 0.289 | 1.22 | 1.62 |
| Ga4–I13 | 2.838 | 1 | 0.288 | 1.22 | 1.62 |
| Ga4–I5 | 2.840 | 1 | 0.287 | 1.22 | 1.62 |
| Ga3–I14 | 2.841 | 1 | 0.287 | 1.22 | 1.62 |
| Li2–I12 | 2.940 | 1 | 0.064 | 0.88 | 2.06 |
| Li1–I3 | 2.943 | 1 | 0.064 | 0.88 | 2.06 |
| Li4–I4 | 2.946 | 1 | 0.063 | 0.88 | 2.06 |
| Li3–I3 | 2.947 | 1 | 0.063 | 0.88 | 2.06 |
| Li3–I15 | 2.957 | 1 | 0.063 | 0.89 | 2.07 |
| Li4–I12 | 2.959 | 1 | 0.062 | 0.89 | 2.07 |
| Li2–I8 | 2.961 | 1 | 0.063 | 0.89 | 2.07 |
| Li4–I16 | 2.961 | 1 | 0.063 | 0.89 | 2.07 |
| Li1–I7 | 2.962 | 1 | 0.063 | 0.89 | 2.07 |
| Li4–I9 | 2.966 | 1 | 0.062 | 0.89 | 2.08 |
| Li3–I11 | 2.973 | 1 | 0.059 | 0.89 | 2.08 |
| Li1–I11 | 2.977 | 1 | 0.059 | 0.89 | 2.08 |
| Li2–I4 | 2.979 | 1 | 0.059 | 0.89 | 2.09 |
| Li2–I9 | 2.993 | 1 | 0.059 | 0.90 | 2.10 |
| Li3–I10 | 2.995 | 1 | 0.059 | 0.90 | 2.10 |
| Li1–I10 | 2.996 | 1 | 0.058 | 0.90 | 2.10 |
| Li3–I14 | 3.022 | 1 | 0.056 | 0.91 | 2.12 |
| Li4–I5 | 3.027 | 1 | 0.055 | 0.91 | 2.12 |
| Li1–I6 | 3.028 | 1 | 0.055 | 0.91 | 2.12 |
| Li2–I13 | 3.028 | 1 | 0.055 | 0.91 | 2.12 |
| Li2–I1 | 3.065 | 1 | 0.051 | 0.92 | 2.15 |
| Li1–I2 | 3.072 | 1 | 0.050 | 0.92 | 2.15 |
| Li3–I2 | 3.072 | 1 | 0.050 | 0.92 | 2.15 |
| Li4–I1 | 3.108 | 1 | 0.047 | 0.93 | 2.18 |
| Li3–Pd3 | 3.063 | 1 | 0.048 | 0.98 | 2.08 |
| Li2–Pd2 | 3.064 | 1 | 0.048 | 0.98 | 2.08 |
| Li1–Pd1 | 3.069 | 1 | 0.048 | 0.98 | 2.09 |
| Li4–Pd4 | 3.074 | 1 | 0.048 | 0.98 | 2.09 |

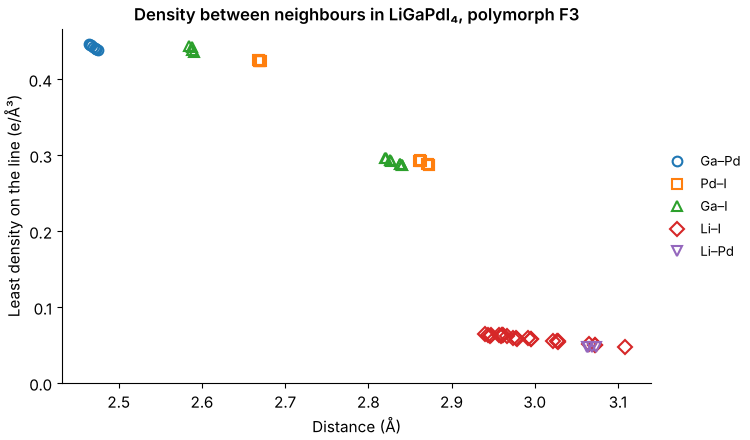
The least electron density on the straight line between each pair of neighbours, against their distance.

This is the density in e/Å³ along the densest contact of each pair of elements, against the share of the way from the first atom to the second.

| Share | Ga–Pd, 2.46 Å | Pd–I, 2.67 Å | Ga–I, 2.58 Å | Li–I, 2.94 Å | Li–Pd, 3.06 Å |
| --- | --- | --- | --- | --- | --- |
| 0.15 | 25 | 15.2 | 21.2 | 0.961 | 0.807 |
| 0.20 | 7.83 | 8.68 | 6.25 | 0.258 | 0.207 |
| 0.25 | 2.61 | 4.01 | 2.05 | 0.092 | 0.0729 |
| 0.30 | 1.11 | 1.8 | 0.897 | 0.0641 | 0.0489 |
| 0.35 | 0.637 | 0.896 | 0.553 | 0.0737 | 0.0507 |
| 0.40 | 0.485 | 0.547 | 0.454 | 0.1 | 0.0613 |
| 0.45 | 0.447 | 0.436 | 0.449 | 0.143 | 0.0791 |
| 0.50 | 0.475 | 0.433 | 0.493 | 0.21 | 0.108 |
| 0.55 | 0.579 | 0.496 | 0.582 | 0.311 | 0.159 |
| 0.60 | 0.825 | 0.627 | 0.729 | 0.46 | 0.257 |
| 0.65 | 1.38 | 0.857 | 0.983 | 0.681 | 0.467 |
| 0.70 | 2.61 | 1.37 | 1.58 | 1.05 | 0.981 |
| 0.75 | 5.29 | 3 | 3.52 | 1.98 | 2.31 |
| 0.80 | 10.1 | 8.99 | 10.4 | 5.64 | 5.72 |
| 0.85 | 16.6 | 26 | 28.1 | 19.4 | 12.3 |

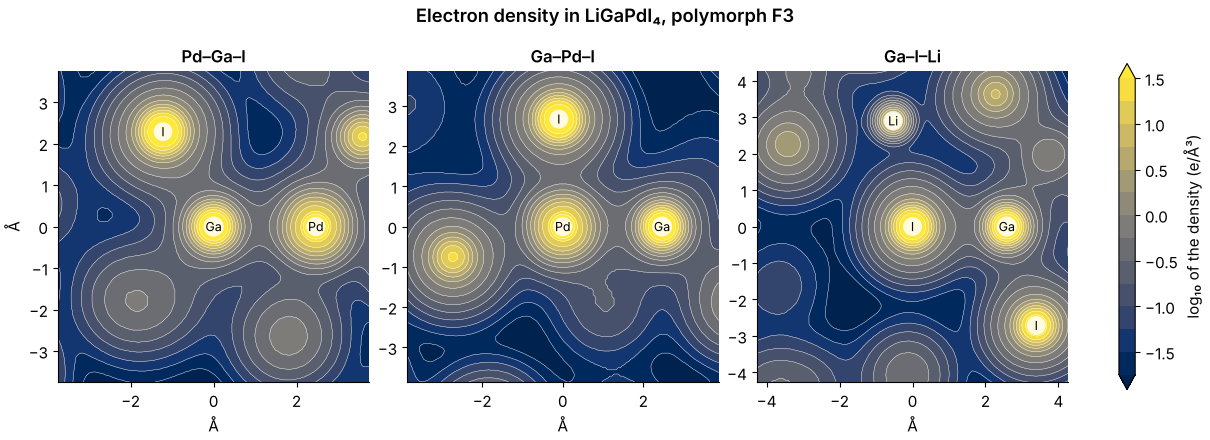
The density of all electrons in planes through Pd–Ga–I, Ga–Pd–I and Ga–I–Li, with contours a quarter of a decade apart. Atoms within 0.35 Å of a plane are labelled.

The electron localisation function, ELF, is near 1 where electrons pair, 0.5 in a uniform gas, and near 0 between closed shells. It was found from the smooth valence orbitals on a grid of 48×50×90 points, so it is only qualitative near a nucleus, and means nothing inside the cores. These are its values along the same lines.

| Share | Ga–Pd | Pd–I | Ga–I | Li–I | Li–Pd |
| --- | --- | --- | --- | --- | --- |
| 0.25 | 0.16 | 0.57 | 0.17 | 0.01 | 0.01 |
| 0.30 | 0.21 | 0.41 | 0.20 | 0.01 | 0.01 |
| 0.35 | 0.22 | 0.26 | 0.21 | 0.13 | 0.05 |
| 0.40 | 0.29 | 0.19 | 0.37 | 0.55 | 0.12 |
| 0.45 | 0.41 | 0.25 | 0.62 | 0.78 | 0.17 |
| 0.50 | 0.42 | 0.42 | 0.75 | 0.85 | 0.20 |
| 0.55 | 0.37 | 0.62 | 0.81 | 0.88 | 0.22 |
| 0.60 | 0.35 | 0.74 | 0.83 | 0.90 | 0.25 |
| 0.65 | 0.40 | 0.78 | 0.82 | 0.91 | 0.30 |
| 0.70 | 0.49 | 0.77 | 0.79 | 0.90 | 0.41 |
| 0.75 | 0.58 | 0.73 | 0.73 | 0.88 | 0.55 |

| Pair | Mean ELF where the density is least |
| --- | --- |
| Ga–Pd | 0.40 |
| Pd–I | 0.27 |
| Ga–I | 0.46 |
| Li–I | 0.02 |
| Li–Pd | 0.02 |

Its maxima above 0.6 that lie over 0.45 Å from every nucleus mark bonding pairs, lone pairs, or the closed outer shell of an anion or a cation. One this close to a heavy atom can lie inside its core. In a void with almost no density the function is unreliable. Those over 0.5 Å beyond the nearest atom's covalent radius aren't listed. This is the highest beside each site.

| Nearest site | ELF | Fractional position | Distance (Å) | Next nearest | Its distance (Å) |
| --- | --- | --- | --- | --- | --- |
| I8 | 0.92 | 0.000 0.840 0.733 | 1.00 | Pd2 | 3.04 |
| I16 | 0.92 | 0.000 0.440 0.733 | 1.00 | Pd4 | 3.04 |
| I15 | 0.92 | 0.000 0.680 0.233 | 0.97 | Pd3 | 3.08 |
| I7 | 0.92 | 0.000 0.100 0.233 | 0.95 | Pd1 | 3.08 |
| I6 | 0.92 | 0.708 0.880 0.600 | 0.93 | Pd1 | 3.00 |
| I5 | 0.92 | 0.271 0.280 0.100 | 1.01 | Pd4 | 3.01 |
| I13 | 0.92 | 0.271 0.640 0.100 | 0.93 | Pd2 | 2.98 |
| I14 | 0.92 | 0.708 0.540 0.600 | 1.02 | Pd3 | 3.03 |
| I2 | 0.92 | 0.562 0.880 0.244 | 1.00 | Pd3 | 3.20 |
| I4 | 0.92 | 0.854 0.940 0.122 | 0.99 | Ga4 | 3.07 |
| I11 | 0.92 | 0.125 0.180 0.622 | 0.98 | Ga3 | 3.01 |
| I3 | 0.92 | 0.083 0.740 0.600 | 0.97 | Ga1 | 2.94 |
| I12 | 0.92 | 0.896 0.500 0.100 | 0.96 | Ga2 | 2.98 |
| I9 | 0.92 | 0.438 0.140 0.744 | 1.01 | Pd4 | 3.21 |
| I1 | 0.92 | 0.417 0.640 0.744 | 1.00 | Pd2 | 3.16 |
| I10 | 0.91 | 0.562 0.380 0.244 | 1.01 | Pd1 | 3.19 |
| Pd1 | 0.69 | 0.750 0.120 0.378 | 0.51 | Ga3 | 2.24 |
| Pd3 | 0.69 | 0.708 0.600 0.411 | 0.51 | Ga1 | 2.22 |
| Pd4 | 0.69 | 0.229 0.260 0.878 | 0.56 | Ga4 | 2.21 |
| Pd2 | 0.69 | 0.292 0.740 0.911 | 0.59 | Ga2 | 2.23 |

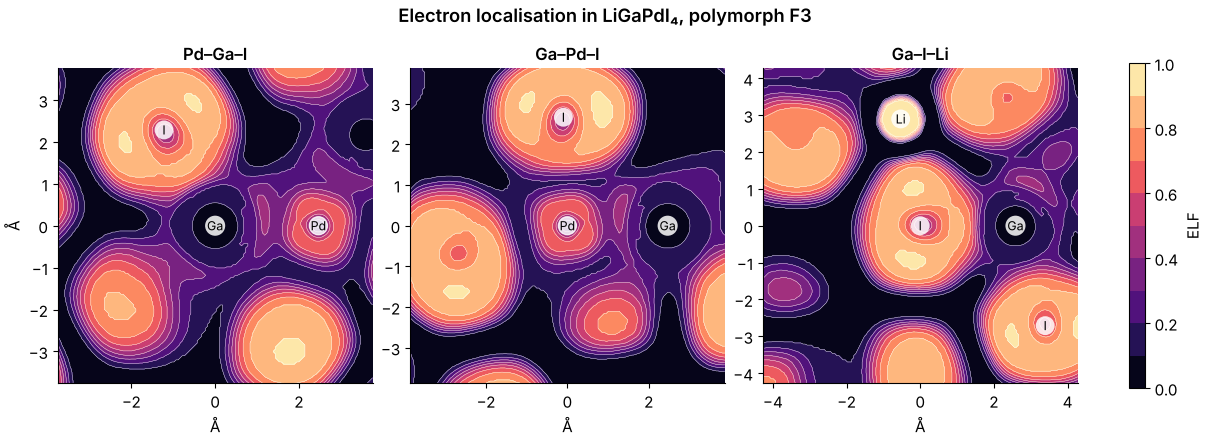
The electron localisation function of the valence electrons in planes through Pd–Ga–I, Ga–Pd–I and Ga–I–Li. Atoms within 0.35 Å of a plane are labelled, and values inside their cores mean nothing. Any specks or ragged edges where the density is low are numerical noise.

VASP averages an electron's electrostatic energy in the smooth density over a small sphere round each nucleus. Between atoms of one element, a lower energy tends to bind the core electrons more tightly. It isn't a core level, which also feels exchange and correlation, and the true shape of the atom's own shells inside its sphere. So calculated core levels can split by more or less. These are VASP's values in eV, with the atoms in order of atomic number.

```
 average (electrostatic) potential at core
       1 -42.8441       2 -42.8372       3 -42.8371       4 -42.8331       5-118.0570
       6-118.0472       7-118.0457       8-118.0549       9 -99.1473      10 -99.1483
      11 -99.1535      12 -99.1529      13 -97.0251      14 -97.0246      15 -97.2371
      16 -97.2320      17 -97.2976      18 -97.2942      19 -97.2654      20 -97.2544
      21 -97.0495      22 -97.0540      23 -97.2452      24 -97.2557      25 -97.2981
      26 -97.2916      27 -97.2569      28 -97.2480
```

| Site | Energy at the core (eV) | Below the element's mean (eV) | Madelung potential of the Bader charges (V) | Of the nominal charges (V) |
| --- | --- | --- | --- | --- |
| Li1 | -42.844 | +0.01 | -5.58 | -6.79 |
| Li2 | -42.837 | 0.00 | -5.59 | -6.79 |
| Li3 | -42.837 | 0.00 | -5.58 | -6.79 |
| Li4 | -42.833 | 0.00 | -5.58 | -6.81 |
| Ga1 | -118.057 | +0.01 | -5.82 | -1.21 |
| Ga2 | -118.047 | 0.00 | -5.84 | -1.21 |
| Ga3 | -118.046 | -0.01 | -5.97 | -1.53 |
| Ga4 | -118.055 | 0.00 | -5.94 | -1.53 |
| Pd1 | -99.147 | 0.00 | +2.88 | -8.62 |
| Pd2 | -99.148 | 0.00 | +2.88 | -8.62 |
| Pd3 | -99.153 | 0.00 | +2.83 | -8.62 |
| Pd4 | -99.153 | 0.00 | +2.82 | -8.63 |
| I1 | -97.025 | -0.18 | +3.03 | +9.41 |
| I2 | -97.025 | -0.18 | +3.13 | +9.60 |
| I3 | -97.237 | +0.03 | +4.96 | +6.86 |
| I4 | -97.232 | +0.02 | +4.95 | +6.86 |
| I5 | -97.298 | +0.09 | +2.66 | +7.88 |
| I6 | -97.294 | +0.09 | +2.60 | +7.87 |
| I7 | -97.265 | +0.06 | +2.88 | +8.22 |
| I8 | -97.254 | +0.05 | +2.88 | +8.21 |
| I9 | -97.049 | -0.16 | +3.30 | +9.69 |
| I10 | -97.054 | -0.15 | +3.21 | +9.52 |
| I11 | -97.245 | +0.04 | +4.82 | +6.75 |
| I12 | -97.256 | +0.05 | +4.88 | +6.79 |
| I13 | -97.298 | +0.09 | +2.62 | +7.87 |
| I14 | -97.292 | +0.08 | +2.64 | +7.87 |
| I15 | -97.257 | +0.05 | +2.92 | +8.24 |
| I16 | -97.248 | +0.04 | +2.89 | +8.20 |

The Madelung potentials are Ewald sums over point charges at the other nuclei. A higher one binds electrons more tightly, but it leaves out the atom's own charge and the shapes of its neighbours, so it need not follow small shifts. Their energy, E = ½ Σ qV, is -1.21 eV per atom with the Bader charges and -4.13 with the nominal ones.

## Thermal expansion and heat capacity of polymorph F3

The phonons here are calculated in the learned interatomic potential that was used for the structure search.

A harmonic crystal doesn't expand. A real one does because its frequencies change with strain, so that straining it can lower the phonons' free energy at the cost of some elastic energy. Two routes are taken. The first expands to first order about the static structure, which gives every direction. The second finds the least of the free energy over several volumes, which also gives the bulk modulus against temperature, but it keeps the static shape of the cell at each volume. Neither includes the change of frequency that the phonons' own amplitudes bring.

Polymorph F3's values are those of ordering F3-1 (P1, 28 atoms) alone. It stands for 100% of the weight at 300 K, which is its own and that of any other orderings that weren't calculated and are assigned to it. It is periodic, so disorder among the sites isn't included.

### Polymorph F3

The ordering (P1, 28 atoms) was taken from DFT and relaxed again in the learned potential, since phonons need a structure at rest in the forces that are used. Its volume went from 31.042 to 30.109 Å³ per atom, a change of −3.0%, and the furthest that an atom moved within the cell was 0.047 Å. The conventional cell is then a = 7.427, b = 8.022 and c = 14.707 Å, with α = 74.2°, β = 90.0° and γ = 90.0°.

The force constants come from moving each of the 28 atoms of the primitive cell by ±0.02 Å along three axes, in a supercell of 1456 atoms whose shortest repeat is 36.9 Å. On a mesh of 10×10×6 wave vectors, which avoids Γ, the frequencies reach 8.49 THz and average 3.48 THz. The lowest is 0.11 THz, so none is imaginary.

The mesh's modes are spread as follows, per atom of the crystal. Each mode is divided among the elements by their shares of its kinetic energy.

| Frequency (THz) | All | Li | Ga | Pd | I |
| --- | --- | --- | --- | --- | --- |
| 0.00 to 0.28 | 0.0027 | 0.0000 | 0.0003 | 0.0004 | 0.0020 |
| 0.28 to 0.57 | 0.0221 | 0.0002 | 0.0023 | 0.0034 | 0.0162 |
| 0.57 to 0.85 | 0.0652 | 0.0006 | 0.0073 | 0.0101 | 0.0473 |
| 0.85 to 1.13 | 0.1245 | 0.0012 | 0.0115 | 0.0166 | 0.0952 |
| 1.13 to 1.42 | 0.2421 | 0.0019 | 0.0148 | 0.0263 | 0.1992 |
| 1.42 to 1.70 | 0.2858 | 0.0021 | 0.0172 | 0.0237 | 0.2428 |
| 1.70 to 1.98 | 0.2639 | 0.0021 | 0.0172 | 0.0238 | 0.2208 |
| 1.98 to 2.26 | 0.2375 | 0.0016 | 0.0322 | 0.0190 | 0.1847 |
| 2.26 to 2.55 | 0.1285 | 0.0008 | 0.0108 | 0.0127 | 0.1042 |
| 2.55 to 2.83 | 0.1445 | 0.0009 | 0.0154 | 0.0057 | 0.1225 |
| 2.83 to 3.11 | 0.1662 | 0.0017 | 0.0302 | 0.0100 | 0.1242 |
| 3.11 to 3.40 | 0.0700 | 0.0016 | 0.0221 | 0.0091 | 0.0372 |
| 3.40 to 3.68 | 0.0612 | 0.0018 | 0.0132 | 0.0188 | 0.0274 |
| 3.68 to 3.96 | 0.0427 | 0.0009 | 0.0060 | 0.0149 | 0.0210 |
| 3.96 to 4.25 | 0.1429 | 0.0012 | 0.0151 | 0.0073 | 0.1193 |
| 4.25 to 4.53 | 0.0240 | 0.0008 | 0.0015 | 0.0119 | 0.0098 |
| 4.53 to 4.81 | 0.1256 | 0.0149 | 0.0100 | 0.0572 | 0.0435 |
| 4.81 to 5.09 | 0.0281 | 0.0213 | 0.0009 | 0.0034 | 0.0026 |
| 5.09 to 5.38 | 0.0762 | 0.0203 | 0.0068 | 0.0315 | 0.0175 |
| 5.38 to 5.66 | 0.1213 | 0.0370 | 0.0096 | 0.0455 | 0.0292 |
| 5.66 to 5.94 | 0.0832 | 0.0657 | 0.0048 | 0.0077 | 0.0050 |
| 5.94 to 6.23 | 0.0910 | 0.0625 | 0.0086 | 0.0122 | 0.0076 |
| 6.23 to 6.51 | 0.0323 | 0.0193 | 0.0068 | 0.0038 | 0.0024 |
| 6.51 to 6.79 | 0.1083 | 0.0408 | 0.0367 | 0.0221 | 0.0088 |
| 6.79 to 7.08 | 0.0599 | 0.0245 | 0.0214 | 0.0094 | 0.0046 |
| 7.08 to 7.36 | 0.1256 | 0.0366 | 0.0628 | 0.0148 | 0.0114 |
| 7.36 to 7.64 | 0.0610 | 0.0218 | 0.0287 | 0.0055 | 0.0050 |
| 7.64 to 7.92 | 0.0255 | 0.0162 | 0.0069 | 0.0010 | 0.0014 |
| 7.92 to 8.21 | 0.0269 | 0.0193 | 0.0058 | 0.0005 | 0.0013 |
| 8.21 to 8.49 | 0.0112 | 0.0090 | 0.0016 | 0.0002 | 0.0004 |

#### Heat capacity and entropy

With x = hν/kT, a mode adds k·x²eˣ/(eˣ − 1)² to the heat capacity, k[x/(eˣ − 1) − ln(1 − e⁻ˣ)] to the entropy, and hν/2 + kT ln(1 − e⁻ˣ) to the free energy. These are averaged over the mesh, and given per atom. The mean square frequency is 16.58 THz², which corresponds to a Debye temperature of (h/k)·√(5⟨ν²⟩/3) = 252 K.

| T (K) | Free energy (meV) | Energy (meV) | Entropy (k) | Cv (k) | Cv (J/(g K)) |
| --- | --- | --- | --- | --- | --- |
| 0 | 21.59 | 21.59 | 0.0000 | 0.0000 | 0.0000 |
| 30 | 21.17 | 22.49 | 0.5078 | 0.9193 | 0.0775 |
| 40 | 20.60 | 23.43 | 0.8195 | 1.2515 | 0.1055 |
| 50 | 19.76 | 24.62 | 1.1288 | 1.5220 | 0.1283 |
| 75 | 16.54 | 28.47 | 1.8465 | 2.0139 | 0.1697 |
| 100 | 11.87 | 33.17 | 2.4716 | 2.3221 | 0.1957 |
| 125 | 5.95 | 38.40 | 3.0121 | 2.5158 | 0.2120 |
| 150 | −1.06 | 43.96 | 3.4827 | 2.6410 | 0.2225 |
| 200 | −17.81 | 55.68 | 4.2644 | 2.7835 | 0.2345 |
| 250 | −37.59 | 67.85 | 4.8942 | 2.8567 | 0.2407 |
| 300 | −59.84 | 80.26 | 5.4191 | 2.8985 | 0.2442 |
| 350 | −84.18 | 92.81 | 5.8680 | 2.9246 | 0.2464 |
| 400 | −110.32 | 105.45 | 6.2597 | 2.9418 | 0.2479 |
| 450 | −138.05 | 118.15 | 6.6070 | 2.9538 | 0.2489 |
| 500 | −167.20 | 130.90 | 6.9186 | 2.9624 | 0.2496 |
| 600 | −229.23 | 156.48 | 7.4598 | 2.9738 | 0.2506 |
| 700 | −295.54 | 182.14 | 7.9188 | 2.9807 | 0.2512 |
| 800 | −365.53 | 207.84 | 8.3171 | 2.9852 | 0.2515 |
| 900 | −438.75 | 233.58 | 8.6689 | 2.9883 | 0.2518 |
| 1000 | −514.83 | 259.34 | 8.9839 | 2.9905 | 0.2520 |

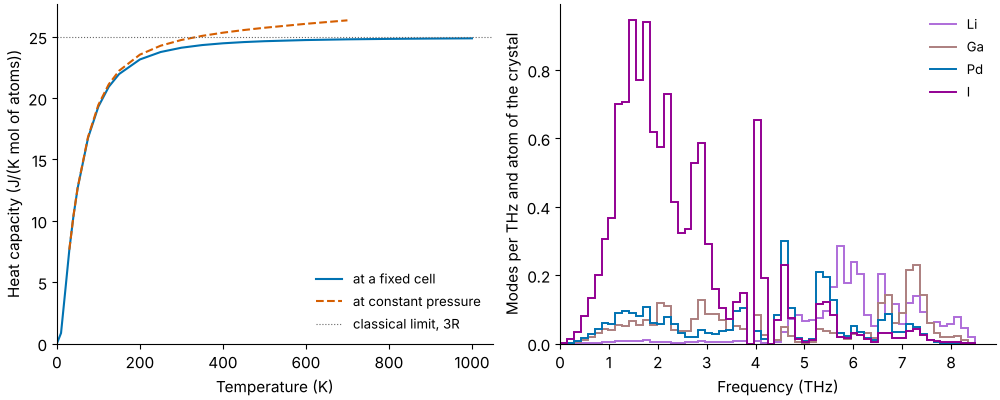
The lattice's heat capacity in F3 (left), and the density of the phonons from which it comes, divided among the elements by their shares of each mode's kinetic energy (right). The curve at constant pressure ends before the strain from warming passes 1.7% in the mean or 3% in one direction.

#### Stiffness

The cell was strained by ±0.6% in each of the six Voigt directions, with shears as engineering strains, and its atoms were relaxed each time. x, y and z are the Cartesian axes in which the conventional cell's unit vectors are a = (−1.000, 0.000, 0.000), b = (0.000, 1.000, 0.000), c = (−0.001, 0.273, −0.962). Stresses are in GPa, and positive in tension.

| Strain | xx | yy | zz | yz | xz | xy | Energy (meV/atom) | Largest shift (Å) |
| --- | --- | --- | --- | --- | --- | --- | --- | --- |
| +xx | 0.239 | 0.095 | 0.053 | 0.000 | 0.000 | 0.000 | 0.136 | 0.014 |
| −xx | −0.250 | −0.101 | −0.057 | 0.000 | 0.000 | 0.000 | 0.140 | 0.015 |
| +yy | 0.096 | 0.318 | 0.039 | 0.000 | 0.000 | 0.000 | 0.183 | 0.017 |
| −yy | −0.099 | −0.337 | −0.041 | 0.000 | 0.000 | 0.000 | 0.190 | 0.017 |
| +zz | 0.051 | 0.038 | 0.144 | 0.000 | 0.000 | 0.000 | 0.084 | 0.014 |
| −zz | −0.058 | −0.042 | −0.157 | 0.000 | 0.001 | 0.000 | 0.089 | 0.014 |
| +yz | −0.001 | 0.000 | −0.002 | 0.032 | 0.000 | 0.000 | 0.020 | 0.009 |
| −yz | −0.001 | 0.000 | −0.002 | −0.032 | 0.000 | 0.000 | 0.020 | 0.009 |
| +xz | 0.000 | −0.001 | −0.003 | 0.000 | 0.041 | 0.000 | 0.025 | 0.010 |
| −xz | 0.000 | 0.000 | −0.001 | 0.000 | −0.041 | 0.000 | 0.025 | 0.009 |
| +xy | −0.002 | −0.001 | 0.000 | 0.000 | 0.000 | 0.072 | 0.041 | 0.013 |
| −xy | −0.002 | −0.001 | 0.000 | 0.000 | 0.000 | −0.072 | 0.041 | 0.013 |

Each column of the stiffness is the difference between two such stresses over 0.012. So C₁₁ = (0.239 − (−0.250))/0.012 = 40.8 GPa. Making the matrix symmetric and giving it the relaxed structure's symmetry changes no entry by more than 0.1 GPa.

| C (GPa) | xx | yy | zz | yz | xz | xy |
| --- | --- | --- | --- | --- | --- | --- |
| xx | 40.8 | 16.3 | 9.1 | 0.0 | 0.0 | 0.0 |
| yy | 16.3 | 54.6 | 6.7 | 0.0 | 0.0 | 0.0 |
| zz | 9.1 | 6.7 | 25.1 | 0.0 | −0.1 | 0.0 |
| yz | 0.0 | 0.0 | 0.0 | 5.4 | 0.0 | 0.0 |
| xz | 0.0 | 0.0 | −0.1 | 0.0 | 6.8 | 0.0 |
| xy | 0.0 | 0.0 | 0.0 | 0.0 | 0.0 | 12.0 |

Its least eigenvalue is 5.4 GPa, so it resists every strain. Its inverse is the compliance S, and one over the sum of S's upper left nine entries is the static bulk modulus under even pressure, 17.9 GPa.

#### Grüneisen parameters

The force constants were calculated again in each of the twelve strained cells. A mode with eigenvector e and angular frequency ω then has γᵢ = −⟨e|∂D/∂εᵢ|e⟩/(2ω²) = −∂ln ω/∂εᵢ, where D is the dynamical matrix, and its volume parameter is the mean of γ along x, y and z. The optical modes at Γ are these. Each tensor is given the relaxed structure's symmetry, since a supercell can have less. Modes within 0.005 THz share their mean. No separate long-range electric term is added to the phonons, so the splitting of longitudinal from transverse optical modes is missing at Γ and rough near it.

| Mode | THz | Mostly | γ xx | γ yy | γ zz | γ volume |
| --- | --- | --- | --- | --- | --- | --- |
| 4 | 0.47 | I 70% | 3.65 | 0.81 | 8.16 | 4.21 |
| 5 | 0.54 | I 71% | 0.95 | 3.02 | 7.89 | 3.95 |
| 6 | 1.04 | I 68% | 2.95 | 2.60 | 7.80 | 4.45 |
| 7 | 1.12 | I 91% | 1.07 | 0.27 | 2.27 | 1.20 |
| 8 | 1.13 | I 96% | 1.58 | 1.75 | −0.42 | 0.97 |
| 9 | 1.15 | I 93% | 1.71 | 2.21 | −0.38 | 1.18 |
| 10 | 1.23 | I 91% | 0.62 | 1.89 | 0.17 | 0.89 |
| 11 | 1.31 | I 73% | 0.97 | 3.37 | 0.33 | 1.56 |
| 12 | 1.37 | I 78% | 1.81 | 1.21 | 1.70 | 1.57 |
| 13 | 1.38 | I 86% | 1.81 | 1.21 | 1.70 | 1.57 |
| 14 | 1.39 | I 75% | 2.42 | 1.86 | 0.49 | 1.59 |
| 15 | 1.44 | I 88% | 1.24 | 1.11 | 1.20 | 1.18 |
| 16 | 1.44 | I 87% | 1.24 | 1.11 | 1.20 | 1.18 |
| 17 | 1.45 | I 83% | 0.78 | 1.37 | 1.11 | 1.09 |
| 18 | 1.45 | I 95% | 2.26 | 1.48 | 1.57 | 1.77 |
| 19 | 1.51 | I 82% | 1.33 | 0.71 | 1.73 | 1.25 |
| 20 | 1.59 | I 81% | 2.40 | 0.95 | 1.09 | 1.48 |
| 21 | 1.62 | I 88% | 1.93 | 1.05 | 1.84 | 1.61 |
| 22 | 1.63 | I 88% | 1.62 | 1.13 | 1.87 | 1.54 |
| 23 | 1.77 | I 95% | 0.99 | 0.05 | 0.89 | 0.65 |
| 24 | 1.78 | I 93% | 1.83 | 0.23 | 1.64 | 1.23 |
| 25 | 1.78 | I 93% | 1.83 | 0.23 | 1.64 | 1.23 |
| 26 | 1.79 | I 93% | 1.83 | 0.23 | 1.64 | 1.23 |
| 27 | 1.84 | I 69% | 0.78 | 0.09 | 0.69 | 0.52 |
| 28 | 1.88 | I 70% | 1.11 | −0.01 | 0.65 | 0.58 |
| 29 | 1.94 | I 75% | 0.04 | 0.07 | 0.48 | 0.20 |
| 30 | 2.01 | I 73% | 0.29 | 0.79 | 0.69 | 0.59 |
| 31 | 2.04 | I 56% | −0.10 | 0.29 | 0.38 | 0.19 |
| 32 | 2.06 | I 63% | 0.44 | 0.72 | 0.59 | 0.58 |
| 33 | 2.23 | I 94% | 1.54 | 1.24 | 0.67 | 1.15 |
| 34 | 2.32 | I 94% | 1.12 | 1.45 | 1.38 | 1.32 |
| 35 | 2.44 | I 75% | 0.32 | 2.12 | 0.35 | 0.93 |
| 36 | 2.45 | I 75% | 0.32 | 2.12 | 0.35 | 0.93 |
| 37 | 2.59 | I 82% | 0.45 | 1.20 | 0.30 | 0.65 |
| 38 | 2.59 | I 84% | 0.45 | 1.20 | 0.30 | 0.65 |
| 39 | 2.66 | I 83% | 1.14 | 1.83 | 0.38 | 1.12 |
| 40 | 2.69 | I 84% | 1.07 | 1.89 | 0.46 | 1.14 |
| 41 | 2.73 | I 81% | 0.27 | 2.59 | 0.21 | 1.02 |
| 42 | 2.73 | I 81% | 0.27 | 2.59 | 0.21 | 1.02 |
| 43 | 2.84 | I 90% | 0.98 | 1.89 | 0.40 | 1.09 |
| 44 | 2.86 | I 91% | 0.91 | 1.99 | 0.57 | 1.16 |
| 45 | 2.95 | I 57% | 2.14 | 0.83 | 0.61 | 1.20 |
| 46 | 2.96 | I 58% | 2.25 | 0.83 | 0.66 | 1.25 |
| 47 | 3.07 | I 61% | 1.68 | 2.11 | −0.01 | 1.26 |
| 48 | 3.11 | I 69% | 1.33 | 1.41 | 0.34 | 1.02 |
| 49 | 3.18 | I 51% | 1.16 | 1.67 | 0.38 | 1.07 |
| 50 | 3.19 | I 46% | 1.26 | 1.78 | 0.31 | 1.12 |
| 51 | 3.70 | I 56% | 1.52 | 1.49 | 0.44 | 1.15 |
| 52 | 3.71 | I 56% | 1.57 | 1.48 | 0.46 | 1.17 |
| 53 | 4.03 | I 85% | 0.54 | 0.13 | 0.72 | 0.47 |
| 54 | 4.03 | I 85% | 0.54 | 0.13 | 0.72 | 0.47 |
| 55 | 4.12 | I 82% | 0.55 | 0.98 | 0.15 | 0.56 |
| 56 | 4.23 | I 83% | 0.84 | 1.14 | 0.56 | 0.85 |
| 57 | 4.60 | Pd 51% | 1.27 | 1.24 | 0.51 | 1.01 |
| 58 | 4.60 | Pd 51% | 1.27 | 1.24 | 0.51 | 1.01 |
| 59 | 4.65 | I 48% | 0.92 | 0.98 | 0.42 | 0.77 |
| 60 | 4.66 | Pd 45% | 1.07 | 1.14 | 0.47 | 0.89 |
| 61 | 4.77 | Li 94% | 2.94 | 2.81 | 0.11 | 1.96 |
| 62 | 4.79 | Li 94% | 3.07 | 3.27 | 0.49 | 2.28 |
| 63 | 5.25 | Pd 57% | 0.51 | 0.35 | 0.70 | 0.52 |
| 64 | 5.26 | Pd 57% | 0.51 | 0.38 | 0.75 | 0.55 |
| 65 | 5.58 | Pd 54% | 0.49 | 0.22 | 0.63 | 0.45 |
| 66 | 5.60 | Pd 53% | 0.54 | 0.28 | 0.69 | 0.50 |
| 67 | 5.67 | Li 93% | 3.07 | 1.01 | 1.63 | 1.90 |
| 68 | 5.69 | Li 93% | 3.19 | 1.22 | 1.68 | 2.03 |
| 69 | 6.08 | Li 69% | 1.92 | 2.09 | 0.25 | 1.42 |
| 70 | 6.14 | Li 70% | 1.82 | 2.36 | 0.30 | 1.49 |
| 71 | 6.29 | Li 55% | 1.45 | 1.46 | 0.76 | 1.22 |
| 72 | 6.34 | Li 44% | 1.11 | 1.78 | 0.59 | 1.16 |
| 73 | 6.52 | Li 62% | 2.23 | 1.58 | 0.26 | 1.35 |
| 74 | 6.55 | Li 57% | 1.96 | 1.74 | 0.13 | 1.28 |
| 75 | 6.74 | Ga 60% | 0.86 | 0.85 | 0.22 | 0.64 |
| 76 | 6.75 | Ga 61% | 0.77 | 0.80 | 0.23 | 0.60 |
| 77 | 6.78 | Li 53% | 2.11 | 0.59 | 0.95 | 1.21 |
| 78 | 6.90 | Li 58% | 2.38 | 0.30 | 1.04 | 1.24 |
| 79 | 7.01 | Ga 42% | 1.43 | 0.85 | 0.35 | 0.88 |
| 80 | 7.04 | Ga 41% | 1.46 | 0.90 | 0.35 | 0.91 |
| 81 | 7.13 | Ga 51% | 0.63 | 1.41 | 0.11 | 0.72 |
| 82 | 7.16 | Ga 44% | 0.79 | 1.32 | 0.17 | 0.76 |
| 83 | 8.13 | Li 62% | 0.94 | 1.56 | −0.17 | 0.78 |
| 84 | 8.20 | Li 59% | 0.78 | 1.69 | −0.13 | 0.78 |

Over the whole mesh, with the branches numbered by frequency at each wave vector:

| Branch | Range (THz) | Mean γ | Its standard deviation | Heat capacity at 300 K (k) | Mostly |
| --- | --- | --- | --- | --- | --- |
| 1 | 0.11 to 0.97 | 2.12 | 0.40 | 0.999 | I 74% |
| 2 | 0.16 to 1.04 | 2.07 | 0.34 | 0.999 | I 73% |
| 3 | 0.27 to 1.07 | 2.35 | 0.51 | 0.998 | I 73% |
| 4 | 0.44 to 1.11 | 2.54 | 0.51 | 0.998 | I 74% |
| 5 | 0.53 to 1.15 | 2.17 | 0.62 | 0.998 | I 76% |
| 6 | 0.78 to 1.18 | 2.31 | 0.77 | 0.998 | I 78% |
| 7 | 1.09 to 1.24 | 1.62 | 0.24 | 0.997 | I 83% |
| 8 | 1.11 to 1.27 | 1.61 | 0.20 | 0.997 | I 84% |
| 9 | 1.15 to 1.33 | 1.61 | 0.23 | 0.997 | I 84% |
| 10 | 1.20 to 1.37 | 1.65 | 0.28 | 0.997 | I 83% |
| 11 | 1.23 to 1.42 | 1.62 | 0.22 | 0.996 | I 82% |
| 12 | 1.24 to 1.46 | 1.68 | 0.21 | 0.996 | I 83% |
| 13 | 1.32 to 1.52 | 1.52 | 0.23 | 0.996 | I 81% |
| 14 | 1.35 to 1.54 | 1.65 | 0.14 | 0.996 | I 81% |
| 15 | 1.42 to 1.56 | 1.51 | 0.21 | 0.995 | I 87% |
| 16 | 1.44 to 1.60 | 1.54 | 0.28 | 0.995 | I 87% |
| 17 | 1.45 to 1.61 | 1.47 | 0.39 | 0.995 | I 85% |
| 18 | 1.46 to 1.65 | 1.49 | 0.31 | 0.995 | I 84% |
| 19 | 1.51 to 1.73 | 1.07 | 0.25 | 0.994 | I 83% |
| 20 | 1.54 to 1.75 | 1.12 | 0.23 | 0.994 | I 83% |
| 21 | 1.55 to 1.80 | 0.97 | 0.23 | 0.994 | I 83% |
| 22 | 1.60 to 1.81 | 1.03 | 0.24 | 0.994 | I 83% |
| 23 | 1.67 to 1.84 | 0.94 | 0.16 | 0.993 | I 84% |
| 24 | 1.69 to 1.88 | 1.06 | 0.15 | 0.993 | I 84% |
| 25 | 1.72 to 1.97 | 0.79 | 0.23 | 0.993 | I 83% |
| 26 | 1.76 to 1.98 | 0.88 | 0.20 | 0.993 | I 83% |
| 27 | 1.80 to 2.03 | 0.93 | 0.16 | 0.992 | I 85% |
| 28 | 1.81 to 2.04 | 1.00 | 0.16 | 0.992 | I 85% |
| 29 | 1.93 to 2.09 | 0.76 | 0.26 | 0.992 | I 84% |
| 30 | 1.96 to 2.13 | 0.92 | 0.25 | 0.991 | I 84% |
| 31 | 2.02 to 2.15 | 0.64 | 0.32 | 0.991 | I 70% |
| 32 | 2.04 to 2.17 | 0.69 | 0.28 | 0.990 | I 68% |
| 33 | 2.13 to 2.27 | 0.90 | 0.19 | 0.990 | I 81% |
| 34 | 2.17 to 2.32 | 0.96 | 0.18 | 0.990 | I 84% |
| 35 | 2.19 to 2.43 | 0.82 | 0.13 | 0.989 | I 73% |
| 36 | 2.22 to 2.44 | 0.91 | 0.14 | 0.989 | I 77% |
| 37 | 2.28 to 2.59 | 0.73 | 0.16 | 0.987 | I 84% |
| 38 | 2.30 to 2.61 | 0.76 | 0.13 | 0.987 | I 82% |
| 39 | 2.34 to 2.66 | 0.90 | 0.17 | 0.987 | I 84% |
| 40 | 2.37 to 2.69 | 0.97 | 0.15 | 0.986 | I 87% |
| 41 | 2.70 to 2.79 | 0.97 | 0.08 | 0.984 | I 86% |
| 42 | 2.73 to 2.81 | 1.02 | 0.07 | 0.984 | I 86% |
| 43 | 2.77 to 2.90 | 1.03 | 0.11 | 0.983 | I 79% |
| 44 | 2.79 to 2.93 | 1.06 | 0.13 | 0.983 | I 79% |
| 45 | 2.90 to 2.99 | 1.12 | 0.09 | 0.982 | I 74% |
| 46 | 2.93 to 3.01 | 1.14 | 0.09 | 0.981 | I 73% |
| 47 | 2.99 to 3.21 | 1.13 | 0.12 | 0.980 | I 66% |
| 48 | 3.02 to 3.23 | 1.11 | 0.12 | 0.980 | I 65% |
| 49 | 3.18 to 3.55 | 1.01 | 0.12 | 0.976 | I 49% |
| 50 | 3.21 to 3.59 | 1.02 | 0.14 | 0.975 | I 46% |
| 51 | 3.62 to 3.72 | 1.13 | 0.06 | 0.972 | I 48% |
| 52 | 3.63 to 3.74 | 1.15 | 0.05 | 0.971 | I 46% |
| 53 | 3.99 to 4.06 | 0.50 | 0.06 | 0.966 | I 84% |
| 54 | 4.01 to 4.10 | 0.59 | 0.05 | 0.966 | I 85% |
| 55 | 4.02 to 4.14 | 0.64 | 0.04 | 0.965 | I 82% |
| 56 | 4.04 to 4.22 | 0.68 | 0.05 | 0.965 | I 83% |
| 57 | 4.48 to 4.74 | 0.85 | 0.08 | 0.956 | Pd 50% |
| 58 | 4.49 to 4.75 | 0.89 | 0.09 | 0.956 | Pd 49% |
| 59 | 4.51 to 4.77 | 0.87 | 0.13 | 0.956 | Pd 47% |
| 60 | 4.53 to 4.79 | 0.94 | 0.17 | 0.955 | Pd 46% |
| 61 | 4.79 to 5.38 | 1.58 | 0.38 | 0.947 | Li 66% |
| 62 | 4.82 to 5.40 | 1.51 | 0.43 | 0.946 | Li 57% |
| 63 | 5.24 to 5.44 | 0.67 | 0.16 | 0.941 | Pd 50% |
| 64 | 5.26 to 5.49 | 0.70 | 0.15 | 0.941 | Pd 49% |
| 65 | 5.43 to 5.59 | 0.77 | 0.26 | 0.938 | Pd 42% |
| 66 | 5.45 to 5.70 | 0.85 | 0.31 | 0.937 | Pd 40% |
| 67 | 5.57 to 5.81 | 1.70 | 0.14 | 0.934 | Li 79% |
| 68 | 5.59 to 5.84 | 1.72 | 0.14 | 0.933 | Li 78% |
| 69 | 5.84 to 6.10 | 1.45 | 0.16 | 0.928 | Li 72% |
| 70 | 5.87 to 6.14 | 1.48 | 0.15 | 0.927 | Li 71% |
| 71 | 5.98 to 6.36 | 1.35 | 0.08 | 0.923 | Li 68% |
| 72 | 6.03 to 6.40 | 1.36 | 0.08 | 0.922 | Li 65% |
| 73 | 6.45 to 6.64 | 1.24 | 0.10 | 0.914 | Li 51% |
| 74 | 6.49 to 6.68 | 1.21 | 0.09 | 0.913 | Li 49% |
| 75 | 6.71 to 6.84 | 0.91 | 0.17 | 0.908 | Ga 36% |
| 76 | 6.74 to 6.92 | 0.93 | 0.17 | 0.907 | Li 35% |
| 77 | 6.79 to 7.20 | 0.81 | 0.14 | 0.901 | Ga 47% |
| 78 | 6.92 to 7.29 | 0.81 | 0.10 | 0.899 | Ga 48% |
| 79 | 7.02 to 7.35 | 0.76 | 0.07 | 0.896 | Ga 51% |
| 80 | 7.06 to 7.40 | 0.78 | 0.06 | 0.894 | Ga 49% |
| 81 | 7.14 to 7.51 | 0.76 | 0.07 | 0.892 | Ga 47% |
| 82 | 7.18 to 7.62 | 0.75 | 0.06 | 0.890 | Ga 49% |
| 83 | 7.58 to 8.24 | 0.84 | 0.05 | 0.877 | Li 66% |
| 84 | 7.62 to 8.49 | 0.86 | 0.06 | 0.874 | Li 70% |

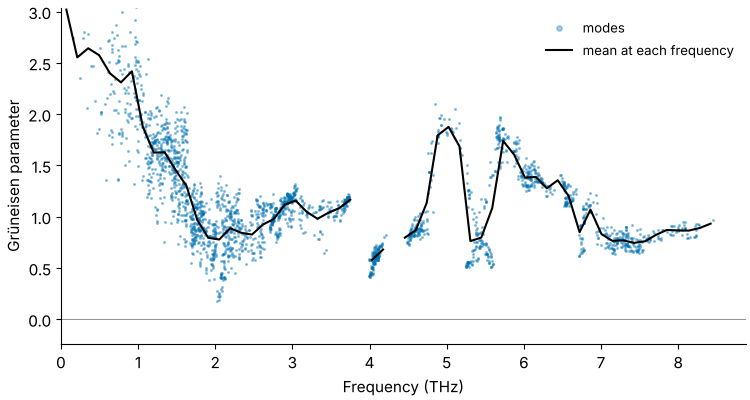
The volume Grüneisen parameters of 2,500 modes of F3 picked at random from the mesh, of which 21 lie outside the plot. A positive one softens as the crystal swells. Modes with a negative one hold 0.0% of the heat capacity at 300 K.

#### Expansion to first order

Warming at a fixed cell builds up a thermal pressure, positive in compression, whose slope with temperature is Σ c·γᵢ/V over the modes, where c is a mode's heat capacity. Letting the cell yield turns that into α = S·Σ c·γ/V. At 300 K, Cv = 2.8985 k per atom and V = 30.109 Å³ per atom, so Cv/V = 1.3291 MPa/K.

| Direction | γ, weighted by heat capacity | Thermal pressure's slope (MPa/K) | α (10⁻⁶/K) |
| --- | --- | --- | --- |
| xx | 1.284 | 1.707 | 26.86 |
| yy | 1.378 | 1.832 | 22.16 |
| zz | 0.815 | 1.083 | 27.47 |
| yz | 0.000 | 0.000 | 0.00 |
| xz | −0.005 | −0.007 | −0.60 |
| xy | 0.000 | 0.000 | 0.00 |

The first three add up to a volume coefficient of 76.5×10⁻⁶/K, and the shears are engineering strains. The tensor's principal values are 22.2, 26.7, 27.6×10⁻⁶/K. Zero-point motion alone swells the static cell by 0.56% in volume. The heat capacity at constant pressure adds T·V·α·C·α, which is 0.0760 k per atom at 300 K.

| T (K) | γ = αBV/Cv | α along a (10⁻⁶/K) | along b | along c | α volume | Volume over the static one (%) | Cp (J/(K mol of atoms)) |
| --- | --- | --- | --- | --- | --- | --- | --- |
| 30 | 1.351 | 7.29 | 7.98 | 15.89 | 31.79 | 0.601 | 7.654 |
| 40 | 1.249 | 9.79 | 10.72 | 18.85 | 40.02 | 0.637 | 10.427 |
| 50 | 1.190 | 12.08 | 12.83 | 20.81 | 46.37 | 0.680 | 12.691 |
| 75 | 1.114 | 16.90 | 16.35 | 23.63 | 57.46 | 0.811 | 16.830 |
| 100 | 1.080 | 20.24 | 18.42 | 25.02 | 64.21 | 0.964 | 19.451 |
| 125 | 1.062 | 22.42 | 19.69 | 25.79 | 68.39 | 1.130 | 21.124 |
| 150 | 1.051 | 23.86 | 20.50 | 26.24 | 71.06 | 1.305 | 22.228 |
| 200 | 1.039 | 25.51 | 21.42 | 26.72 | 74.08 | 1.668 | 23.536 |
| 250 | 1.034 | 26.37 | 21.89 | 26.95 | 75.62 | 2.043 | 24.265 |
| 300 | 1.031 | 26.86 | 22.16 | 27.08 | 76.49 | 2.424 | 24.732 |
| 350 | 1.029 | 27.17 | 22.33 | 27.16 | 77.04 | 2.807 | 25.065 |
| 400 | 1.028 | 27.37 | 22.44 | 27.21 | 77.40 | 3.194 | 25.325 |
| 450 | 1.027 | 27.51 | 22.51 | 27.24 | 77.65 | 3.581 | 25.539 |
| 500 | 1.026 | 27.61 | 22.57 | 27.27 | 77.83 | 3.970 | 25.725 |
| 600 | 1.025 | 27.75 | 22.64 | 27.30 | 78.06 | 4.750 | 26.047 |
| 700 | 1.025 | 27.83 | 22.69 | 27.32 | 78.21 | 5.531 | 26.331 |

Under 30 K the mesh is too coarse for the few modes that count. By 800 K the strain from warming has passed 1.7% in the mean or 3% in one direction, and a theory of first order gives no value.

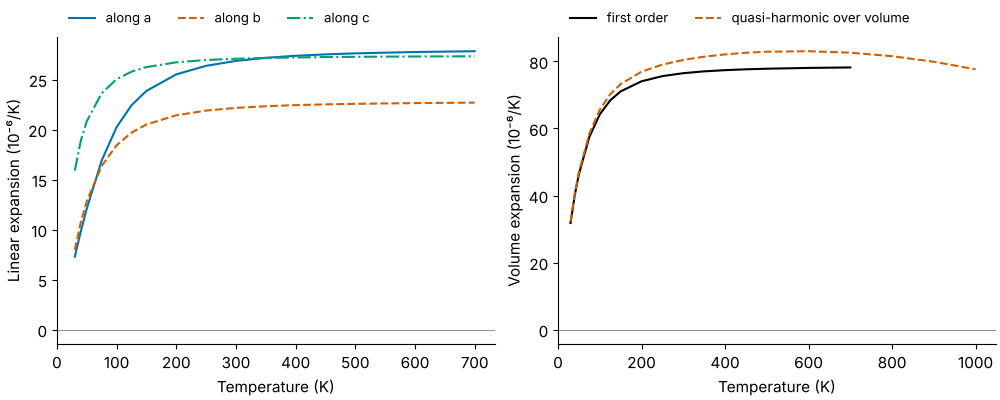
The coefficients of thermal expansion of F3, along the conventional cell's axes to first order (left) and of its volume (right). The first-order curves end before the strain from warming passes 1.7% in the mean or 3% in one direction. The quasi-harmonic curve ends where its least free energy leaves the volumes in the fit, or at 1,000 K.

#### The quasi-harmonic approximation over volume

At each of these volumes the cell's shape and the atoms were relaxed in the static potential, and the phonons were calculated again. Energies are in meV per atom, the static one being measured from the static minimum.

| Change (%) | Volume (Å³/atom) | Static energy | Static pressure (GPa) | Lowest mode (THz) | Mean (THz) | Phonons' free energy at 0 K | 300 K | 600 K | 900 K | In the fit |
| --- | --- | --- | --- | --- | --- | --- | --- | --- | --- | --- |
| −3.5 | 29.055 | 2.33 | 0.749 | 0.13 | 3.600 | 22.33 | −56.79 | −223.27 | −429.85 | yes |
| −2.0 | 29.507 | 0.72 | 0.397 | 0.12 | 3.545 | 21.99 | −58.15 | −225.92 | −433.81 | yes |
| −1.0 | 29.808 | 0.17 | 0.189 | 0.12 | 3.512 | 21.78 | −59.00 | −227.59 | −436.30 | yes |
| 0.0 | 30.109 | 0.00 | 0.000 | 0.11 | 3.480 | 21.59 | −59.84 | −229.23 | −438.75 | yes |
| 1.0 | 30.410 | 0.16 | −0.170 | 0.11 | 3.451 | 21.41 | −60.63 | −230.79 | −441.08 | yes |
| 2.0 | 30.711 | 0.63 | −0.323 | 0.10 | 3.423 | 21.23 | −61.40 | −232.30 | −443.34 | yes |
| 3.5 | 31.163 | 1.82 | −0.520 | 0.09 | 3.384 | 20.99 | −62.50 | −234.44 | −446.54 | yes |
| 5.0 | 31.614 | 3.52 | −0.679 | 0.08 | 3.346 | 20.75 | −63.62 | −236.65 | −449.83 | yes |
| 7.0 | 32.217 | 6.39 | −0.837 | 0.07 | 3.308 | 20.52 | −64.81 | −238.99 | −453.34 | yes |
| 9.5 | 32.969 | 10.65 | −0.963 | 0.05 | 3.274 | 20.31 | −66.10 | −241.53 | −457.12 | yes |

The static energy is fitted by a third-order Birch–Murnaghan curve, which gives the calculated pressures within 0.02 GPa, and the phonons' free energy by a parabola, which misses it at 300 K by at most 0.080 meV per atom. Their sum F is least at the equilibrium volume. There B = V·∂²F/∂V², α = (∂s/∂V)/B with s the entropy, and Cp = Cv + T·V·B·α².

| T (K) | Volume (Å³/atom) | B (GPa) | α volume (10⁻⁶/K) | The same to first order | Cp (J/(K mol of atoms)) |
| --- | --- | --- | --- | --- | --- |
| 0 | 30.2734 | 17.6 | 0.0 | 0.0 | 0.000 |
| 50 | 30.3106 | 17.4 | 46.9 | 46.4 | 12.753 |
| 75 | 30.3507 | 17.2 | 58.4 | 57.5 | 16.894 |
| 100 | 30.3977 | 17.0 | 65.6 | 64.2 | 19.507 |
| 125 | 30.4496 | 16.8 | 70.2 | 68.4 | 21.168 |
| 150 | 30.5044 | 16.6 | 73.2 | 71.1 | 22.259 |
| 200 | 30.6198 | 16.2 | 76.9 | 74.1 | 23.542 |
| 250 | 30.7392 | 15.8 | 79.1 | 75.6 | 24.246 |
| 300 | 30.8625 | 15.4 | 80.4 | 76.5 | 24.688 |
| 350 | 30.9878 | 15.1 | 81.4 | 77.0 | 24.995 |
| 400 | 31.1140 | 14.7 | 82.1 | 77.4 | 25.226 |
| 450 | 31.2432 | 14.4 | 82.6 | 77.6 | 25.410 |
| 500 | 31.3723 | 14.1 | 82.9 | 77.8 | 25.561 |
| 600 | 31.6336 | 13.5 | 83.0 | 78.1 | 25.801 |
| 700 | 31.8968 | 13.0 | 82.6 | 78.2 | 25.982 |
| 800 | 32.1601 | 12.5 | 81.6 | none | 26.118 |
| 900 | 32.4213 | 12.2 | 79.9 | none | 26.216 |
| 1000 | 32.6777 | 11.9 | 77.7 | none | 26.278 |

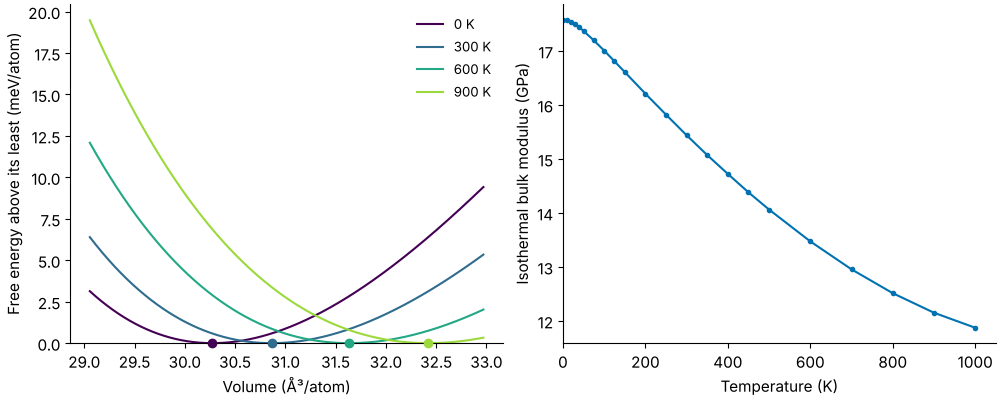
The fitted quasi-harmonic free energy of F3 against volume, each curve measured from its own lowest value, with a dot on each minimum that lies inside the range (left). The bulk modulus is the curvature at the minimum (right).

#### Error bars

The first-order calculation was repeated with a supercell of 560 atoms, a mesh of 8×8×4 and strains of ±1.0%. Its lowest mode is 0.15 THz. At 300 K the two runs give the following.

| Run | α along a (10⁻⁶/K) | along b | along c | α volume | γ = αBV/Cv | Static B (GPa) | Cp (J/(K mol of atoms)) | Entropy (J/(K mol of atoms)) |
| --- | --- | --- | --- | --- | --- | --- | --- | --- |
| Main | 26.86 | 22.16 | 27.08 | 76.49 | 1.03 | 17.91 | 24.73 | 45.06 |
| Repeated | 26.83 | 22.71 | 26.58 | 76.43 | 1.03 | 17.93 | 24.74 | 45.06 |

The fit over volume was repeated without an outer volume.

| Fit | B (GPa) | α volume (10⁻⁶/K) |
| --- | --- | --- |
| All volumes | 15.44 | 80.45 |
| Without the smallest | 15.59 | 80.00 |
| Without the largest | 15.26 | 82.01 |

| Value | Source | Arithmetic | Change |
| --- | --- | --- | --- |
| Volume expansion, first order (10⁻⁶/K) | supercell, mesh and strain | 76.43 − 76.49 | −0.06 |
| Volume expansion, first order (10⁻⁶/K) | the two theories | 80.45 − 76.49 | 3.96 |
| Volume expansion, quasi-harmonic over volume (10⁻⁶/K) | the two theories | 76.49 − 80.45 | −3.96 |
| Volume expansion, quasi-harmonic over volume (10⁻⁶/K) | the fit's range | 82.01 − 80.45 | 1.56 |
| Grüneisen parameter, αBV/Cv | supercell, mesh and strain | 1.03 − 1.03 | 0.00 |
| Grüneisen parameter, αBV/Cv | the two theories | 3.96 × 0.0135, which is BV/Cv in 10⁶ K | 0.05 |
| Cp (J/(K mol of atoms)) | supercell, mesh and strain | 24.74 − 24.73 | 0.01 |
| Cp (J/(K mol of atoms)) | the expansion's bar | 2 × 3.96/76.49 × 0.63, which is Cp − Cv | 0.07 |
| Vibrational entropy (J/(K mol of atoms)) | supercell, mesh and strain | 45.06 − 45.06 | 0.00 |
| Static bulk modulus (GPa) | supercell, mesh and strain | 17.93 − 17.91 | 0.02 |
| Bulk modulus, quasi-harmonic over volume (GPa) | the fit's range | 15.26 − 15.44 | −0.18 |

A value's bar is the root of the sum of the squares of its changes, and at least one in the last place that is printed.

### The polymorph's values

| At 300 K | Value | Error bar | The bar covers |
| --- | --- | --- | --- |
| Volume expansion, first order (10⁻⁶/K) | 76.5 | ±4.0 | supercell, mesh and strain; the two theories |
| Volume expansion, quasi-harmonic over volume (10⁻⁶/K) | 80.4 | ±4.3 | the two theories; the fit's range |
| Grüneisen parameter, αBV/Cv | 1.03 | ±0.05 | supercell, mesh and strain; the two theories |
| Cp (J/(K mol of atoms)) | 24.73 | ±0.07 | supercell, mesh and strain; the expansion's bar |
| Vibrational entropy (J/(K mol of atoms)) | 45.06 | ±0.01 | supercell, mesh and strain |
| Static bulk modulus (GPa) | 17.9 | ±0.1 | supercell, mesh and strain |
| Bulk modulus, quasi-harmonic over volume (GPa) | 15.4 | ±0.2 | the fit's range |
| Cp (J/(g K)) | 0.251 | ±0.001 | supercell, mesh and strain; the expansion's bar |
| Debye temperature of the hot limit, from the mean square frequency (K) | 252 | not calculated | nothing |

The linear expansion of F3 at 300 K, to first order and in 10⁻⁶/K, is:

| Run | Along a | Along b | Along c | Least principal value | Middle | Greatest |
| --- | --- | --- | --- | --- | --- | --- |
| Main | 26.9 | 22.2 | 27.1 | 22.2 | 26.7 | 27.6 |
| Repeated with other settings | 26.8 | 22.7 | 26.6 | 22.7 | 26.4 | 27.3 |

As a test, six supercells were drawn from the harmonic phonons' own distribution of displacements, with zero-point motion. This is the rms force that the harmonic constants miss in them, as a share of the whole, at the first of 100, 300 and 600 K where it passes 40%. The test's supercell is smaller than the phonons', and has harmonic constants of its own. A large share need not shift an element's mean frequency much.

| T (K) | All atoms of F3 | Li | Ga | Pd | I |
| --- | --- | --- | --- | --- | --- |
| 300 | 36% | 55% | 32% | 30% | 37% |
| 600 | 51% | 70% | 52% | 40% | 50% |

No bar covers anharmonicity beyond the quasi-harmonic level or the functional's error. In F3 51% of the rms force at 600 K isn't harmonic, so its values at that temperature and above are rough. For Li in F3 55% of the rms force isn't harmonic at 300 K, so that element's motion is rough from there. No separate long-range electric term is added to the phonons, so the splitting of longitudinal from transverse optical modes is missing at Γ and rough near it. Values above room temperature assume that the phase survives.

## Thermal conductivity of the lattice of polymorph F3

The phonons here are calculated in the learned interatomic potential that was used for the structure search.

Phonons carry heat in two ways. Each mode travels as a particle until it is scattered, which gives κ = Σ c·v·v·τ/V from its heat capacity c, group velocity v and lifetime τ. Where branches lie closer together than their widths, heat also passes between them like a wave. That second part, the coherence, comes from the terms of the Green–Kubo formula that join two different branches at one wave vector, each weighted by a Lorentzian of their difference in frequency with the sum of their widths. It is negligible in simple crystals, but its share grows with temperature, and it can dominate in large or soft cells. Both need the modes' widths, and so the cubic part of the energy.

Polymorph F3's values are those of ordering F3-1 (P1, 28 atoms) alone. It stands for 100% of the weight at 300 K, which is its own and that of any other orderings that weren't calculated and are assigned to it. It is periodic, so disorder among the sites isn't included.

### Polymorph F3

The structure (28 atoms in the primitive cell) is at rest in the potential, and its harmonic constants come from a supercell of 1456 atoms.

#### How anharmonic it is

Six supercells were drawn at each temperature from the harmonic phonons' own distribution of displacements, with zero-point motion and without modes under 0.3 THz. The measure is the rms of the force that the harmonic constants miss, over the rms of the whole force. The test's supercell is smaller than the phonons', and has harmonic constants of its own. Perturbation theory is taken here to be rough where that passes 0.4.

| T (K) | All atoms | Li | Ga | Pd | I |
| --- | --- | --- | --- | --- | --- |
| 100 | 0.214 | 0.332 | 0.186 | 0.179 | 0.229 |
| 300 | 0.358 | 0.548 | 0.325 | 0.301 | 0.367 |
| 600 | 0.512 | 0.695 | 0.523 | 0.396 | 0.505 |

#### Third-order force constants

Each atom of the primitive cell was moved by ±0.03 Å along each axis, together with each atom within 6.97 Å of it, in a supercell of 112 atoms. That took 45,144 supercells. From the force F on a third atom, Φ = −[F(+,+) − F(+,−) − F(−,+) + F(−,−)]/(4h²), where h is the step. The constants were kept for the 28,654 ordered sets of three atoms, the first in the primitive cell, that all lie within that range of one another. They should not depend on the order of the three, and averaging over the orders changed them by 0.89%. They should also sum to zero over any one atom, since moving the whole crystal costs nothing. The cut-off breaks that rule slightly, and restoring it changed them by 0.80%.

#### Widths

A mode decays into two others, or merges with one, at a rate given by the golden rule, and its width is that rate over 2π. The sum runs over a mesh of 196 wave vectors, of which 60 are distinct, with tetrahedra for the conservation of energy. Natural isotopes add a width that doesn't depend on temperature. Widths here are full widths in THz, and a lifetime is τ = 1/(2π × width). These are the optical modes at Γ. The rule fails for a mode that is wider than its frequency, and overstates the isotopes' width in a flat branch. No separate long-range electric term is added to the phonons, so the splitting of longitudinal from transverse optical modes is missing at Γ and rough near it.

| Mode | THz | Width at 100 K | 300 K | 600 K | From isotopes | Lifetime at 300 K (ps) |
| --- | --- | --- | --- | --- | --- | --- |
| 4 | 0.47 | 0.0034 | 0.0106 | 0.0213 | 0.0000 | 15.0 |
| 5 | 0.54 | 0.0044 | 0.0142 | 0.0288 | 0.0000 | 11.2 |
| 6 | 1.04 | 0.0070 | 0.0220 | 0.0443 | 0.0000 | 7.22 |
| 7 | 1.12 | 0.0184 | 0.0779 | 0.1622 | 0.0000 | 2.04 |
| 8 | 1.13 | 0.0219 | 0.0729 | 0.1475 | 0.0000 | 2.18 |
| 9 | 1.15 | 0.0212 | 0.0721 | 0.1463 | 0.0000 | 2.21 |
| 10 | 1.23 | 0.0215 | 0.0745 | 0.1514 | 0.0000 | 2.13 |
| 11 | 1.31 | 0.0327 | 0.1160 | 0.2363 | 0.0000 | 1.37 |
| 12 | 1.37 | 0.0217 | 0.0777 | 0.1586 | 0.0001 | 2.05 |
| 13 | 1.38 | 0.0202 | 0.0902 | 0.1886 | 0.0000 | 1.76 |
| 14 | 1.39 | 0.0300 | 0.1047 | 0.2128 | 0.0001 | 1.52 |
| 15 | 1.44 | 0.0144 | 0.0625 | 0.1302 | 0.0000 | 2.55 |
| 16 | 1.44 | 0.0164 | 0.0720 | 0.1501 | 0.0000 | 2.21 |
| 17 | 1.45 | 0.0249 | 0.0974 | 0.2007 | 0.0000 | 1.63 |
| 18 | 1.45 | 0.0187 | 0.0837 | 0.1749 | 0.0000 | 1.90 |
| 19 | 1.51 | 0.0086 | 0.0296 | 0.0601 | 0.0000 | 5.37 |
| 20 | 1.59 | 0.0072 | 0.0280 | 0.0576 | 0.0000 | 5.68 |
| 21 | 1.62 | 0.0137 | 0.0470 | 0.0954 | 0.0001 | 3.38 |
| 22 | 1.63 | 0.0164 | 0.0559 | 0.1135 | 0.0001 | 2.84 |
| 23 | 1.77 | 0.0063 | 0.0220 | 0.0448 | 0.0000 | 7.23 |
| 24 | 1.78 | 0.0152 | 0.0551 | 0.1126 | 0.0000 | 2.89 |
| 25 | 1.78 | 0.0161 | 0.0574 | 0.1172 | 0.0000 | 2.77 |
| 26 | 1.79 | 0.0070 | 0.0242 | 0.0493 | 0.0000 | 6.57 |
| 27 | 1.84 | 0.0094 | 0.0405 | 0.0845 | 0.0002 | 3.91 |
| 28 | 1.88 | 0.0096 | 0.0399 | 0.0831 | 0.0001 | 3.98 |
| 29 | 1.94 | 0.0103 | 0.0341 | 0.0688 | 0.0001 | 4.66 |
| 30 | 2.01 | 0.0183 | 0.0628 | 0.1275 | 0.0001 | 2.53 |
| 31 | 2.04 | 0.0176 | 0.0597 | 0.1209 | 0.0006 | 2.64 |
| 32 | 2.06 | 0.0200 | 0.0674 | 0.1366 | 0.0004 | 2.35 |
| 33 | 2.23 | 0.0148 | 0.0467 | 0.0940 | 0.0001 | 3.40 |
| 34 | 2.32 | 0.0192 | 0.0598 | 0.1202 | 0.0000 | 2.66 |
| 35 | 2.44 | 0.0177 | 0.0585 | 0.1182 | 0.0001 | 2.72 |
| 36 | 2.45 | 0.0188 | 0.0621 | 0.1255 | 0.0000 | 2.56 |
| 37 | 2.59 | 0.0234 | 0.0731 | 0.1467 | 0.0001 | 2.17 |
| 38 | 2.59 | 0.0223 | 0.0703 | 0.1413 | 0.0001 | 2.26 |
| 39 | 2.66 | 0.0346 | 0.1085 | 0.2182 | 0.0000 | 1.47 |
| 40 | 2.69 | 0.0389 | 0.1208 | 0.2427 | 0.0000 | 1.32 |
| 41 | 2.73 | 0.0263 | 0.0865 | 0.1751 | 0.0001 | 1.84 |
| 42 | 2.73 | 0.0254 | 0.0841 | 0.1704 | 0.0001 | 1.89 |
| 43 | 2.84 | 0.0363 | 0.1101 | 0.2206 | 0.0001 | 1.44 |
| 44 | 2.86 | 0.0405 | 0.1226 | 0.2456 | 0.0001 | 1.30 |
| 45 | 2.95 | 0.0341 | 0.1091 | 0.2198 | 0.0006 | 1.45 |
| 46 | 2.96 | 0.0325 | 0.1034 | 0.2083 | 0.0010 | 1.52 |
| 47 | 3.07 | 0.1037 | 0.3196 | 0.6417 | 0.0005 | 0.497 |
| 48 | 3.11 | 0.0662 | 0.2047 | 0.4113 | 0.0006 | 0.775 |
| 49 | 3.18 | 0.0739 | 0.2273 | 0.4563 | 0.0003 | 0.699 |
| 50 | 3.19 | 0.0907 | 0.2824 | 0.5677 | 0.0003 | 0.563 |
| 51 | 3.70 | 0.0414 | 0.1313 | 0.2644 | 0.0043 | 1.17 |
| 52 | 3.71 | 0.0404 | 0.1272 | 0.2560 | 0.0049 | 1.20 |
| 53 | 4.03 | 0.0313 | 0.0989 | 0.1989 | 0.0003 | 1.61 |
| 54 | 4.03 | 0.0310 | 0.0974 | 0.1959 | 0.0002 | 1.63 |
| 55 | 4.12 | 0.1023 | 0.3099 | 0.6210 | 0.0006 | 0.513 |
| 56 | 4.23 | 0.0763 | 0.2309 | 0.4629 | 0.0000 | 0.689 |
| 57 | 4.60 | 0.1039 | 0.3350 | 0.6757 | 0.0080 | 0.464 |
| 58 | 4.60 | 0.0997 | 0.3228 | 0.6514 | 0.0079 | 0.481 |
| 59 | 4.65 | 0.0760 | 0.2436 | 0.4910 | 0.0051 | 0.640 |
| 60 | 4.66 | 0.0707 | 0.2267 | 0.4569 | 0.0050 | 0.687 |
| 61 | 4.77 | 0.4824 | 1.6104 | 3.2575 | 0.0140 | 0.0980 |
| 62 | 4.79 | 0.6055 | 2.0503 | 4.1532 | 0.0186 | 0.0769 |
| 63 | 5.25 | 0.0836 | 0.2489 | 0.4977 | 0.0132 | 0.607 |
| 64 | 5.26 | 0.0805 | 0.2406 | 0.4815 | 0.0107 | 0.633 |
| 65 | 5.58 | 0.0984 | 0.2848 | 0.5681 | 0.0076 | 0.544 |
| 66 | 5.60 | 0.0917 | 0.2668 | 0.5323 | 0.0014 | 0.593 |
| 67 | 5.67 | 0.4536 | 1.5247 | 3.0877 | 0.2532 | 0.0895 |
| 68 | 5.69 | 0.4688 | 1.5800 | 3.2007 | 0.2295 | 0.0880 |
| 69 | 6.08 | 0.3451 | 1.0240 | 2.0472 | 0.0579 | 0.147 |
| 70 | 6.14 | 0.3393 | 1.0009 | 1.9999 | 0.0274 | 0.155 |
| 71 | 6.29 | 0.3253 | 0.9984 | 2.0038 | 0.0319 | 0.154 |
| 72 | 6.34 | 0.2883 | 0.8838 | 1.7736 | 0.0186 | 0.176 |
| 73 | 6.52 | 0.7000 | 1.9513 | 3.8735 | 0.1110 | 0.0772 |
| 74 | 6.55 | 0.5769 | 1.6176 | 3.2133 | 0.1138 | 0.0919 |
| 75 | 6.74 | 0.1548 | 0.4206 | 0.8325 | 0.0151 | 0.365 |
| 76 | 6.75 | 0.1729 | 0.4647 | 0.9187 | 0.0462 | 0.312 |
| 77 | 6.78 | 0.2804 | 0.7965 | 1.5843 | 0.0375 | 0.191 |
| 78 | 6.90 | 0.4693 | 1.2958 | 2.5690 | 0.0198 | 0.121 |
| 79 | 7.01 | 0.4803 | 1.2871 | 2.5430 | 0.0123 | 0.122 |
| 80 | 7.04 | 0.4869 | 1.3058 | 2.5803 | 0.0115 | 0.121 |
| 81 | 7.13 | 0.3100 | 0.8321 | 1.6444 | 0.0079 | 0.189 |
| 82 | 7.16 | 0.4482 | 1.2018 | 2.3746 | 0.0167 | 0.131 |
| 83 | 8.13 | 0.5273 | 1.3496 | 2.6512 | 0.0566 | 0.113 |
| 84 | 8.20 | 0.5265 | 1.3365 | 2.6229 | 0.0397 | 0.116 |

Over the whole mesh at 300 K, with the branches numbered by frequency and the means weighted by heat capacity:

| Branch | Mean THz | Heat capacity (kJ/(m³ K)) | Mean speed (km/s) | Mean width (THz) | Particle conductivity (mW/(m K)) |
| --- | --- | --- | --- | --- | --- |
| 1 | 0.63 | 16.3 | 1.036 | 0.0231 | 68.8 |
| 2 | 0.73 | 16.3 | 0.994 | 0.0239 | 71.7 |
| 3 | 0.83 | 16.3 | 0.904 | 0.0294 | 62.1 |
| 4 | 0.88 | 16.3 | 0.852 | 0.0270 | 55.4 |
| 5 | 0.99 | 16.3 | 0.760 | 0.0335 | 32.1 |
| 6 | 1.05 | 16.3 | 0.597 | 0.0365 | 16.7 |
| 7 | 1.16 | 16.3 | 0.551 | 0.0473 | 10.2 |
| 8 | 1.20 | 16.3 | 0.493 | 0.0491 | 6.9 |
| 9 | 1.24 | 16.3 | 0.384 | 0.0592 | 4.3 |
| 10 | 1.28 | 16.3 | 0.299 | 0.0631 | 1.9 |
| 11 | 1.32 | 16.3 | 0.338 | 0.0514 | 3.5 |
| 12 | 1.35 | 16.3 | 0.303 | 0.0573 | 2.8 |
| 13 | 1.41 | 16.3 | 0.446 | 0.0596 | 4.4 |
| 14 | 1.44 | 16.3 | 0.449 | 0.0641 | 4.2 |
| 15 | 1.48 | 16.3 | 0.220 | 0.0572 | 1.2 |
| 16 | 1.51 | 16.3 | 0.229 | 0.0623 | 1.1 |
| 17 | 1.54 | 16.3 | 0.259 | 0.0628 | 1.2 |
| 18 | 1.56 | 16.3 | 0.284 | 0.0652 | 1.4 |
| 19 | 1.62 | 16.3 | 0.359 | 0.0674 | 2.1 |
| 20 | 1.64 | 16.3 | 0.305 | 0.0637 | 1.6 |
| 21 | 1.69 | 16.3 | 0.309 | 0.0511 | 2.2 |
| 22 | 1.71 | 16.3 | 0.319 | 0.0552 | 2.4 |
| 23 | 1.75 | 16.3 | 0.283 | 0.0489 | 2.4 |
| 24 | 1.78 | 16.3 | 0.316 | 0.0503 | 2.8 |
| 25 | 1.84 | 16.3 | 0.341 | 0.0466 | 2.8 |
| 26 | 1.86 | 16.3 | 0.273 | 0.0481 | 2.0 |
| 27 | 1.90 | 16.3 | 0.313 | 0.0532 | 2.1 |
| 28 | 1.93 | 16.2 | 0.362 | 0.0579 | 2.3 |
| 29 | 2.00 | 16.2 | 0.263 | 0.0554 | 1.4 |
| 30 | 2.03 | 16.2 | 0.264 | 0.0590 | 1.3 |
| 31 | 2.10 | 16.2 | 0.192 | 0.0700 | 0.6 |
| 32 | 2.12 | 16.2 | 0.226 | 0.0719 | 0.8 |
| 33 | 2.18 | 16.2 | 0.245 | 0.0608 | 1.1 |
| 34 | 2.22 | 16.2 | 0.283 | 0.0621 | 1.4 |
| 35 | 2.27 | 16.2 | 0.399 | 0.0728 | 2.8 |
| 36 | 2.30 | 16.2 | 0.350 | 0.0730 | 2.2 |
| 37 | 2.46 | 16.2 | 0.516 | 0.0598 | 4.6 |
| 38 | 2.48 | 16.2 | 0.532 | 0.0631 | 4.6 |
| 39 | 2.51 | 16.2 | 0.528 | 0.0701 | 4.0 |
| 40 | 2.53 | 16.2 | 0.503 | 0.0699 | 3.5 |
| 41 | 2.74 | 16.1 | 0.206 | 0.1605 | 0.3 |
| 42 | 2.75 | 16.1 | 0.159 | 0.1661 | 0.2 |
| 43 | 2.85 | 16.1 | 0.364 | 0.1682 | 1.0 |
| 44 | 2.87 | 16.1 | 0.398 | 0.1737 | 1.3 |
| 45 | 2.95 | 16.1 | 0.255 | 0.1383 | 0.6 |
| 46 | 2.97 | 16.1 | 0.252 | 0.1424 | 0.6 |
| 47 | 3.08 | 16.0 | 0.389 | 0.1930 | 0.9 |
| 48 | 3.10 | 16.0 | 0.426 | 0.1854 | 1.1 |
| 49 | 3.38 | 16.0 | 0.611 | 0.2062 | 1.9 |
| 50 | 3.42 | 16.0 | 0.648 | 0.2208 | 2.0 |
| 51 | 3.68 | 15.9 | 0.159 | 0.1856 | 0.1 |
| 52 | 3.70 | 15.9 | 0.141 | 0.1845 | 0.1 |
| 53 | 4.02 | 15.8 | 0.115 | 0.1619 | 0.1 |
| 54 | 4.06 | 15.8 | 0.126 | 0.1753 | 0.1 |
| 55 | 4.09 | 15.8 | 0.155 | 0.2406 | 0.1 |
| 56 | 4.11 | 15.8 | 0.194 | 0.2367 | 0.2 |
| 57 | 4.58 | 15.7 | 0.339 | 0.2950 | 0.4 |
| 58 | 4.60 | 15.7 | 0.338 | 0.3209 | 0.4 |
| 59 | 4.62 | 15.7 | 0.346 | 0.2973 | 0.4 |
| 60 | 4.63 | 15.6 | 0.362 | 0.3144 | 0.5 |
| 61 | 5.06 | 15.5 | 0.924 | 1.1440 | 0.8 |
| 62 | 5.11 | 15.5 | 0.887 | 1.0940 | 0.7 |
| 63 | 5.34 | 15.4 | 0.376 | 0.3621 | 0.4 |
| 64 | 5.36 | 15.4 | 0.417 | 0.3752 | 0.5 |
| 65 | 5.51 | 15.4 | 0.445 | 0.4695 | 0.4 |
| 66 | 5.54 | 15.3 | 0.436 | 0.5044 | 0.3 |
| 67 | 5.68 | 15.3 | 0.409 | 1.4170 | 0.2 |
| 68 | 5.71 | 15.3 | 0.368 | 1.5104 | 0.1 |
| 69 | 5.96 | 15.2 | 0.368 | 1.3539 | 0.1 |
| 70 | 5.99 | 15.2 | 0.365 | 1.3119 | 0.1 |
| 71 | 6.14 | 15.1 | 0.495 | 1.3098 | 0.2 |
| 72 | 6.20 | 15.1 | 0.498 | 1.2576 | 0.2 |
| 73 | 6.54 | 15.0 | 0.248 | 1.5656 | 0.0 |
| 74 | 6.56 | 15.0 | 0.232 | 1.4331 | 0.1 |
| 75 | 6.76 | 14.9 | 0.204 | 1.1155 | 0.0 |
| 76 | 6.80 | 14.9 | 0.231 | 1.1751 | 0.0 |
| 77 | 7.04 | 14.7 | 0.512 | 0.9459 | 0.2 |
| 78 | 7.12 | 14.7 | 0.446 | 1.0653 | 0.2 |
| 79 | 7.22 | 14.7 | 0.443 | 1.0436 | 0.2 |
| 80 | 7.28 | 14.6 | 0.436 | 1.0191 | 0.2 |
| 81 | 7.34 | 14.6 | 0.466 | 1.1553 | 0.2 |
| 82 | 7.45 | 14.6 | 0.670 | 1.1370 | 0.4 |
| 83 | 7.89 | 14.4 | 0.994 | 1.5689 | 0.6 |
| 84 | 8.01 | 14.3 | 1.209 | 1.4376 | 0.9 |

The heat capacity comes to 1.33 MJ/(m³ K), and the last column to 0.420 W/(m K). The mean mode moves at 0.41 km/s and has a width of 0.38 THz, against a mean spacing between branches of 8.49/84 = 0.10 THz. Weighted by the particle conductivity, the median speed is 1.17 km/s, the median lifetime 8.2 ps and the median mean free path 11 nm.

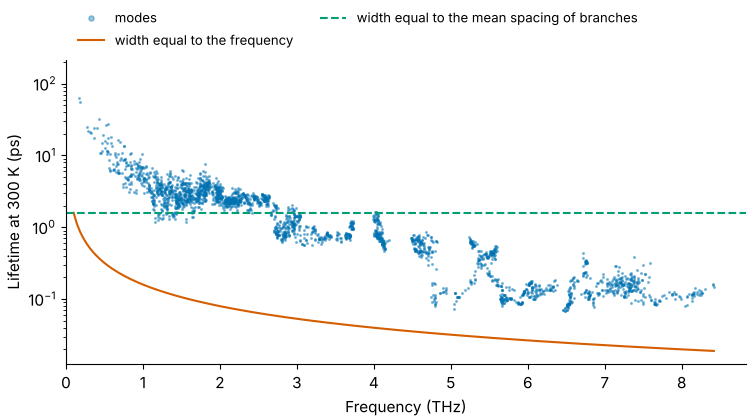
The lifetimes at 300 K of 2,500 modes of F3, picked at random from the mesh's distinct wave vectors. Modes below the dashed line overlap their neighbours, as do some above it where branches crowd. Below the solid line a mode would hardly oscillate, and none of those drawn lies there.

#### The conductivity

Conductivities are in W/(m K). x, y and z are the Cartesian axes in which the conventional cell's unit vectors are a = (−1.000, 0.000, 0.000), b = (0.000, 1.000, 0.000), c = (−0.001, 0.273, −0.962).

| T (K) | xx | yy | zz | yz | xz | xy | Mean as particles | Mean between branches | Mean in total | Width ÷ frequency, capped at 100%, mean by heat capacity |
| --- | --- | --- | --- | --- | --- | --- | --- | --- | --- | --- |
| 50 | 3.633 | 6.433 | 1.395 | 0.002 | −0.048 | 0.000 | 3.766 | 0.055 | 3.820 | 0.6% |
| 100 | 1.390 | 2.679 | 0.626 | 0.001 | −0.019 | 0.000 | 1.454 | 0.111 | 1.565 | 2.0% |
| 150 | 0.888 | 1.771 | 0.430 | 0.001 | −0.012 | 0.000 | 0.892 | 0.138 | 1.029 | 3.4% |
| 200 | 0.680 | 1.374 | 0.340 | 0.000 | −0.009 | 0.000 | 0.647 | 0.151 | 0.798 | 4.8% |
| 300 | 0.496 | 1.003 | 0.256 | 0.000 | −0.006 | 0.000 | 0.420 | 0.165 | 0.585 | 7.5% |
| 400 | 0.412 | 0.823 | 0.218 | 0.000 | −0.004 | 0.000 | 0.312 | 0.172 | 0.485 | 10.2% |
| 500 | 0.365 | 0.715 | 0.197 | 0.000 | −0.003 | 0.000 | 0.249 | 0.177 | 0.426 | 12.8% |
| 600 | 0.335 | 0.642 | 0.185 | 0.000 | −0.003 | 0.000 | 0.207 | 0.181 | 0.388 | 15.4% |
| 750 | 0.307 | 0.568 | 0.175 | 0.000 | −0.002 | 0.000 | 0.165 | 0.185 | 0.350 | 19.4% |
| 900 | 0.290 | 0.516 | 0.170 | 0.000 | −0.002 | 0.000 | 0.137 | 0.188 | 0.325 | 23.2% |

At 300 K the principal values are 0.256, 0.496 and 1.00, and the terms between branches give 28% of the mean. From 300 to 600 K the mean goes as T to the power −0.59, where particles with a classical heat capacity would give −1. The value at 50 K hangs on few modes, and is the least sure.

With the heat capacity C, the mean conductivity gives the diffusivity κ/C, which sets how fast a change of temperature spreads, and the effusivity √(κC), which sets how much heat a surface takes up.

| T (K) | κ (W/(m K)) | C (MJ/(m³ K)) | Diffusivity (mm²/s) | Effusivity (W √s/(m² K)) |
| --- | --- | --- | --- | --- |
| 100 | 1.57 | 1.06 | 1.47 | 1290 |
| 300 | 0.585 | 1.33 | 0.440 | 880 |
| 600 | 0.388 | 1.36 | 0.284 | 730 |

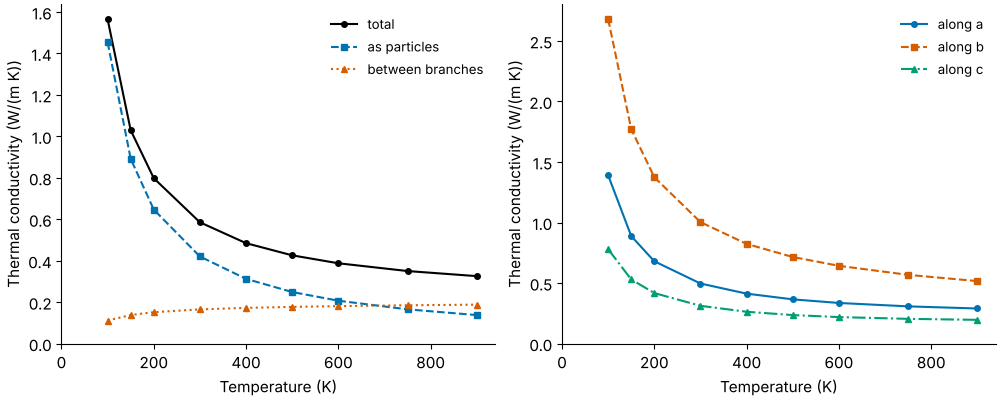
The lattice's thermal conductivity of F3, from the first run (on a mesh, with Lorentzian lines), as the mean over directions with its two parts (left), and in total along the conventional cell's axes (right).

#### Which phonons carry it

| Frequency (THz) | Particle conductivity at 300 K (mW/(m K)) |
| --- | --- |
| 0.00 to 0.42 | 56.5 |
| 0.42 to 0.85 | 203.3 |
| 0.85 to 1.27 | 69.1 |
| 1.27 to 1.70 | 25.6 |
| 1.70 to 2.12 | 21.7 |
| 2.12 to 2.55 | 22.5 |
| 2.55 to 2.97 | 6.0 |
| 2.97 to 3.40 | 4.2 |
| 3.40 to 3.82 | 2.4 |
| 3.82 to 4.24 | 0.4 |
| 4.24 to 4.67 | 1.2 |
| 4.67 to 5.09 | 1.0 |
| 5.09 to 5.52 | 2.1 |
| 5.52 to 5.94 | 0.7 |
| 5.94 to 6.37 | 0.5 |
| 6.37 to 6.79 | 0.1 |
| 6.79 to 7.21 | 0.7 |
| 7.21 to 7.64 | 0.8 |
| 7.64 to 8.06 | 0.9 |
| 8.06 to 8.49 | 0.5 |

| Mean free path up to (nm) | Share of the particle conductivity |
| --- | --- |
| 0.12 | 0.6% |
| 0.24 | 2.1% |
| 0.48 | 3.3% |
| 0.96 | 7.2% |
| 1.9 | 18.7% |
| 3.9 | 27.9% |
| 7.7 | 42.5% |
| 15 | 61.3% |
| 31 | 80.1% |
| 62 | 93.8% |

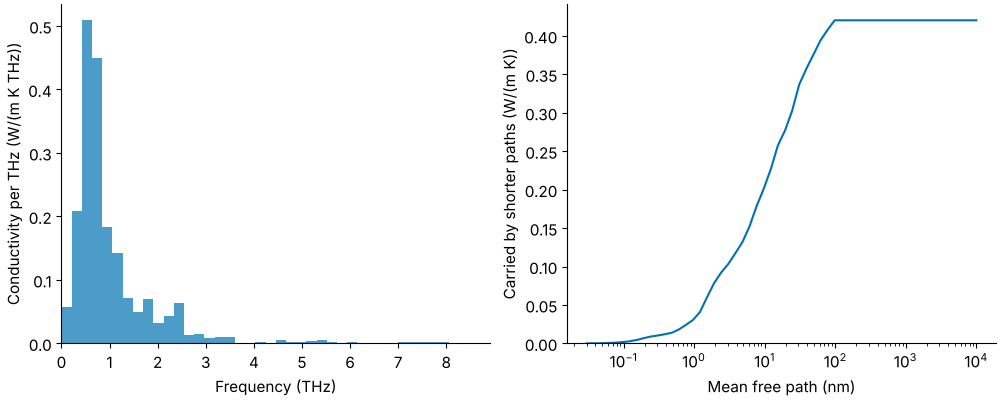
Which phonons of F3 carry the particle part of the conductivity at 300 K, by frequency (left) and accumulated over mean free path (right). Half of it comes from under 0.7 THz, and half from paths shorter than 11 nm.

Walls a distance L apart add a rate of about v/L to each mode. This is the mean conductivity with them, taking the terms between branches as unchanged, beside that of an isotopically pure crystal.

| T (K) | Large crystal | L = 10 nm | L = 30 nm | L = 100 nm | L = 1,000 nm | No isotopes |
| --- | --- | --- | --- | --- | --- | --- |
| 100 | 1.57 | 0.530 | 0.798 | 1.11 | 1.48 | 1.57 |
| 300 | 0.585 | 0.381 | 0.461 | 0.529 | 0.578 | 0.586 |
| 600 | 0.388 | 0.313 | 0.348 | 0.372 | 0.386 | 0.388 |

#### Convergence

At 300 K, as means over directions in W/(m K):

| Run | Wave vectors | Range of the constants (Å) | As particles | Between branches | Total |
| --- | --- | --- | --- | --- | --- |
| Main | 196 | 6.97 | 0.420 | 0.165 | 0.585 |
| Coarser mesh | 60 | 6.97 | 0.385 | 0.172 | 0.557 |
| Coarser mesh and shorter range | 60 | 5.75 | 0.378 | 0.171 | 0.549 |

The runs' differences give an error bar on the mean at 300 K. Where the finer mesh gives more, what a mesh misses is taken to go as its spacing.

| Source | Arithmetic | Change (W/(m K)) |
| --- | --- | --- |
| Mesh, carried on to an endless one | (0.585 − 0.557)/(∛(196/60) − 1) | 0.058 |
| Range of the constants | 0.549 − 0.557 | −0.008 |

The root of the sum of their squares is 0.059 W/(m K).

A finite mesh misses the longest sound waves, and relaxation times treat collisions that keep the crystal momentum as if they resisted the flow. Both tend to make the value too low, and leaving out four-phonon scattering and defects makes it too high.

### The polymorph's values

At 300 K the mean is 0.59 ± 0.06 W/(m K). That bar is the mean's alone, and covers the mesh and the range of the third-order constants, but those constants weren't tested against DFT for F3. It doesn't cover the harmonic supercell's size, four-phonon scattering, the shift of frequencies with temperature or defects, which may matter more.

At 300 K F3 conducts 0.496, 1.00 and 0.312 W/(m K) along its conventional axes a, b and c. Half of its particle part comes from mean free paths under 11 nm, and grains of 30 nm would bring the mean down to 0.461 W/(m K).

The formula for the coherence counts beating within one layer, chain or molecular unit as flow, even where no force joins that unit to the next. So it can overstate the conductivity across weak bonds, and with it the mean, which the bar doesn't cover. In F3 51% of the rms force at 600 K isn't harmonic, so its values at that temperature and above are rough. For Li in F3 55% of the rms force isn't harmonic at 300 K, so that element's motion is rough from there. No separate long-range electric term is added to the phonons, so the splitting of longitudinal from transverse optical modes is missing at Γ and rough near it. The values are for a perfect crystal, and assume that the phase survives at each temperature.



Further known sources of error: the mesh of k-points or wave vectors.

## Powder patterns and thermal motion of polymorph F3

DFT here is VASP in r²SCAN+rVV10.

The phonons here are calculated in the learned interatomic potential that was used for the structure search.

A powder pattern is how a laboratory would recognise the phase. The lines' places follow from the cell by Bragg's law, λ = 2d sin θ, and their strengths from the structure factor F = Σ f·exp(−2π² g·U·g)·exp(2πi g·r), summed over the atoms. Here g is the reciprocal vector of length 1/d, r an atom's place, U its tensor of mean square displacements, and f its scattering strength. For X-rays f starts at the atomic number and falls with sin θ/λ, and for neutrons it's a fixed length, which doesn't grow with the atomic number. Both come from standard tables for neutral, natural atoms. The wavelength is set to λ = 1.5406 Å (copper Kα₁) throughout.

Polymorph F3's values are those of ordering F3-1 (P1, 28 atoms) alone. It stands for 100% of the weight at 300 K, which is its own and that of any other orderings that weren't calculated and are assigned to it. It is periodic, so disorder among the sites isn't included.

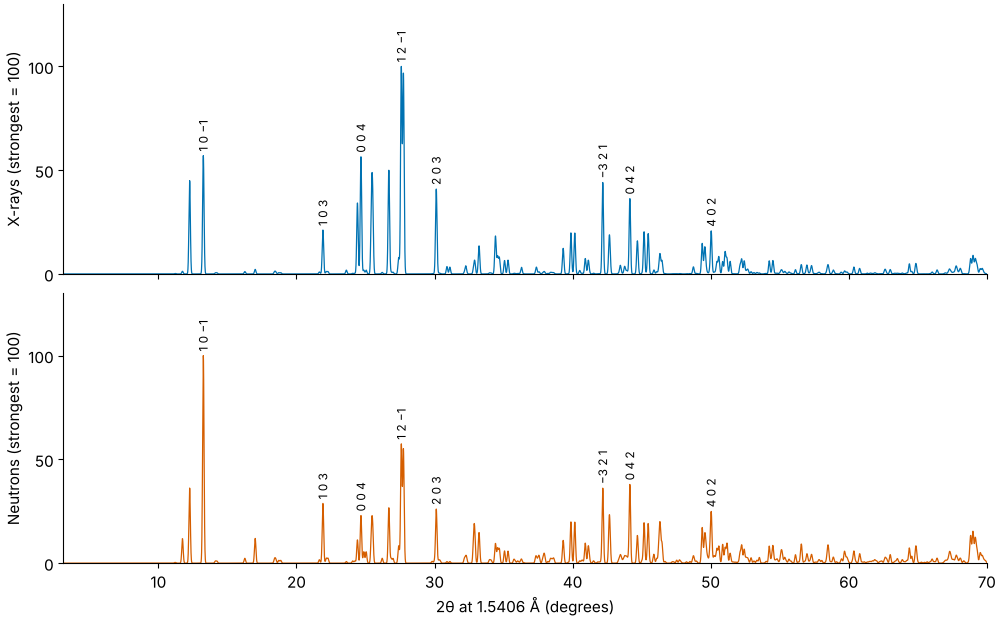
The calculated powder pattern of F3, for X-rays (top) and neutrons (bottom). Lines are given a full width of 0.12°, and some strong peaks are labelled, in the conventional cell of F3, by the reflection that adds the most at their top.

### Polymorph F3

DFT's static cell, in P1, has a = 7.464, b = 8.142 and c = 14.840 Å, with α = 74.5°, β = 89.9° and γ = 90.0°. The thermal strain comes from the learned potential's phonons in twelve strained cells. To first order it is the elastic compliance times Σ E·γ/V, where E is a mode's energy with its zero-point part, γ its Grüneisen tensor and V the volume. At 300 K that gives 0.88%, 0.70% and 0.83% along a, b and c. The cell then has a = 7.529, b = 8.199 and c = 14.964 Å, with α = 74.5°, β = 89.9° and γ = 90.0°, which is 2.4% larger in volume. The fractional coordinates are left as DFT's.

#### Thermal motion

An atom of mass m has U = Σ E·e·e*/(m·ω²), averaged over the mesh's wave vectors and summed over the branches, where E is a mode's energy with its zero-point part and e the atom's part of its eigenvector. These come from the learned potential's harmonic phonons, on a mesh of 10×10×6. A finite mesh misses a little of the longest waves' motion. At 300 K the distinct sites have the following, in Å², with B = 8π²U for the mean.

| Element and Wyckoff letter | x | y | z | Least U | Middle | Greatest | Mean U | B |
| --- | --- | --- | --- | --- | --- | --- | --- | --- |
| Li a | 0.6736 | 0.4756 | 0.5673 | 0.0292 | 0.0435 | 0.0544 | 0.0424 | 3.35 |
| Li a | 0.3369 | 0.7222 | 0.0675 | 0.0291 | 0.0438 | 0.0549 | 0.0426 | 3.36 |
| Li a | 0.6729 | 0.9653 | 0.5669 | 0.0292 | 0.0435 | 0.0544 | 0.0424 | 3.35 |
| Li a | 0.3358 | 0.2120 | 0.0670 | 0.0291 | 0.0438 | 0.0549 | 0.0426 | 3.36 |
| Ga a | 0.0890 | 0.2124 | 0.5835 | 0.0130 | 0.0168 | 0.0293 | 0.0197 | 1.56 |
| Ga a | 0.9211 | 0.4623 | 0.0829 | 0.0129 | 0.0166 | 0.0290 | 0.0195 | 1.54 |
| Ga a | 0.1712 | 0.7434 | 0.5201 | 0.0135 | 0.0158 | 0.0287 | 0.0193 | 1.53 |
| Ga a | 0.8385 | 0.9930 | 0.0203 | 0.0134 | 0.0160 | 0.0289 | 0.0194 | 1.53 |
| Pd a | 0.2688 | 0.4535 | 0.6050 | 0.0146 | 0.0150 | 0.0206 | 0.0167 | 1.32 |
| Pd a | 0.7410 | 0.7026 | 0.1051 | 0.0145 | 0.0150 | 0.0205 | 0.0167 | 1.32 |
| Pd a | 0.2689 | 0.9508 | 0.6050 | 0.0146 | 0.0150 | 0.0206 | 0.0167 | 1.32 |
| Pd a | 0.7410 | 0.2010 | 0.1053 | 0.0145 | 0.0149 | 0.0205 | 0.0167 | 1.32 |
| I a | 0.5271 | 0.4096 | 0.1919 | 0.0146 | 0.0160 | 0.0285 | 0.0197 | 1.55 |
| I a | 0.4819 | 0.1607 | 0.6900 | 0.0145 | 0.0157 | 0.0271 | 0.0191 | 1.51 |
| I a | 0.8485 | 0.2761 | 0.4534 | 0.0190 | 0.0193 | 0.0297 | 0.0227 | 1.79 |
| I a | 0.1551 | 0.0280 | 0.9468 | 0.0158 | 0.0198 | 0.0286 | 0.0214 | 1.69 |
| I a | 0.6393 | 0.2859 | 0.9265 | 0.0180 | 0.0218 | 0.0261 | 0.0220 | 1.74 |
| I a | 0.3714 | 0.5426 | 0.4263 | 0.0181 | 0.0219 | 0.0260 | 0.0220 | 1.74 |
| I a | 0.9677 | 0.4006 | 0.7061 | 0.0167 | 0.0213 | 0.0276 | 0.0218 | 1.72 |
| I a | 0.0418 | 0.6495 | 0.2059 | 0.0166 | 0.0212 | 0.0286 | 0.0221 | 1.75 |
| I a | 0.5218 | 0.9114 | 0.1880 | 0.0142 | 0.0158 | 0.0269 | 0.0190 | 1.50 |
| I a | 0.4876 | 0.6609 | 0.6900 | 0.0144 | 0.0160 | 0.0283 | 0.0195 | 1.54 |
| I a | 0.8556 | 0.7799 | 0.4453 | 0.0157 | 0.0196 | 0.0291 | 0.0214 | 1.69 |
| I a | 0.1624 | 0.5251 | 0.9525 | 0.0186 | 0.0192 | 0.0305 | 0.0228 | 1.80 |
| I a | 0.6394 | 0.7921 | 0.9262 | 0.0181 | 0.0218 | 0.0261 | 0.0220 | 1.74 |
| I a | 0.3713 | 0.0360 | 0.4262 | 0.0181 | 0.0219 | 0.0260 | 0.0220 | 1.74 |
| I a | 0.9669 | 0.9034 | 0.7053 | 0.0167 | 0.0212 | 0.0276 | 0.0218 | 1.72 |
| I a | 0.0418 | 0.1547 | 0.2061 | 0.0166 | 0.0212 | 0.0286 | 0.0221 | 1.75 |

| T (K) | Mean U of Li | Mean U of Ga | Mean U of Pd | Mean U of I |
| --- | --- | --- | --- | --- |
| 0 | 0.0130 | 0.0024 | 0.0018 | 0.0022 |
| 100 | 0.0186 | 0.0070 | 0.0059 | 0.0074 |
| 200 | 0.0299 | 0.0131 | 0.0112 | 0.0143 |
| 300 | 0.0425 | 0.0195 | 0.0167 | 0.0213 |
| 400 | 0.0555 | 0.0259 | 0.0222 | 0.0284 |
| 600 | 0.0821 | 0.0387 | 0.0332 | 0.0425 |
| 900 | 0.1224 | 0.0580 | 0.0497 | 0.0637 |

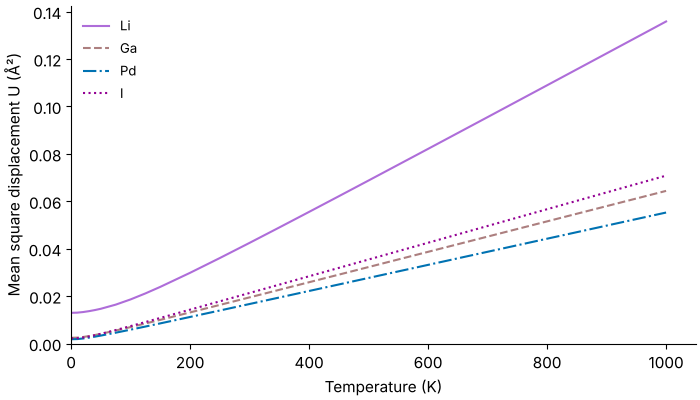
The harmonic mean square displacement along one direction in F3, averaged over directions and over each element's atoms. What remains at 0 K is zero-point motion.

#### The strongest X-ray line, worked through

For 0 0 4, d = 3.6057 Å, so 2θ = 24.67° and sin θ/λ = 0.1387 per Å. Each element's sum is over its atoms in the calculated cell of 28, and holds their phases and thermal factors.

| Element | f (electrons) | Sum, real part | Imaginary part |
| --- | --- | --- | --- |
| Li | 1.96 | −0.433 | 3.659 |
| Ga | 27.20 | 0.724 | 2.594 |
| Pd | 41.03 | −3.406 | 1.861 |
| I | 46.49 | 2.013 | −14.694 |

Adding f times each sum gives |F| = 529.8 electrons. The line's strength is |F|² times the number of equivalent reflections, 2, times the Lorentz and polarisation factor (1 + cos²2θ)/(sin²θ·cos θ) = 40.9. Neutrons have the same form without the factor 1 + cos²2θ.

#### Lines

From 2θ = 3.1° to 70°, 382 distinct reflections reach 1% of the strongest for X-rays or for neutrons. These are the 150 strongest. Reflections that overlap are listed apart.

| h k l | d (Å) | 2θ (°) | Equivalents | X-ray F (electrons) | X-ray strength (strongest = 100) | Neutron F (fm) | Neutron strength (strongest = 100) |
| --- | --- | --- | --- | --- | --- | --- | --- |
| 1 0 0 | 7.5293 | 11.74 | 2 | 37.4 | 2.3 | 19.0 | 23.5 |
| 0 0 2 | 7.2114 | 12.26 | 2 | 231.6 | 80.4 | 34.8 | 71.9 |
| 1 0 1 | 6.6773 | 13.25 | 2 | 200.0 | 51.3 | 44.3 | 100.0 |
| 1 0 −1 | 6.6717 | 13.26 | 2 | 200.4 | 51.4 | 44.3 | 99.9 |
| 1 0 2 | 5.2106 | 17.00 | 2 | 51.1 | 2.0 | 19.6 | 12.0 |
| 1 0 −2 | 5.2053 | 17.02 | 2 | 51.0 | 2.0 | 19.6 | 12.0 |
| 1 0 3 | 4.0539 | 21.91 | 2 | 206.2 | 19.4 | 39.3 | 29.4 |
| 1 0 −3 | 4.0502 | 21.93 | 2 | 205.4 | 19.2 | 39.1 | 29.0 |
| 2 0 1 | 3.6435 | 24.41 | 2 | 292.1 | 31.1 | 27.1 | 11.3 |
| 2 0 −1 | 3.6417 | 24.42 | 2 | 290.1 | 30.6 | 26.9 | 11.1 |
| 0 0 4 | 3.6057 | 24.67 | 2 | 529.8 | 100.0 | 54.7 | 45.3 |
| 0 2 −1 | 3.5760 | 24.88 | 2 | 96.2 | 3.2 | 27.1 | 10.9 |
| 0 2 3 | 3.5520 | 25.05 | 2 | 98.1 | 3.3 | 27.2 | 10.9 |
| 1 2 0 | 3.4990 | 25.44 | 2 | 303.0 | 30.7 | 33.5 | 16.0 |
| 1 −2 0 | 3.4989 | 25.44 | 2 | 305.5 | 31.2 | 33.7 | 16.2 |
| 1 2 2 | 3.4885 | 25.51 | 2 | 301.7 | 30.2 | 33.3 | 15.8 |
| −1 2 2 | 3.4868 | 25.53 | 2 | 303.5 | 30.5 | 33.5 | 15.9 |
| 2 0 2 | 3.3387 | 26.68 | 2 | 389.8 | 45.9 | 45.7 | 27.2 |
| 2 0 −2 | 3.3359 | 26.70 | 2 | 389.7 | 45.8 | 45.7 | 27.1 |
| 1 −1 3 | 3.3170 | 26.86 | 2 | 68.1 | 1.4 | 17.7 | 4.0 |
| 1 1 4 | 3.3007 | 26.99 | 2 | 67.2 | 1.3 | 17.6 | 4.0 |
| 1 0 4 | 3.2533 | 27.39 | 2 | 158.6 | 7.2 | 26.2 | 8.5 |
| 1 0 −4 | 3.2507 | 27.41 | 2 | 158.4 | 7.2 | 26.1 | 8.4 |
| 1 −2 1 | 3.2304 | 27.59 | 2 | 558.9 | 87.9 | 67.1 | 55.0 |
| 1 2 −1 | 3.2299 | 27.59 | 2 | 561.7 | 88.7 | 67.5 | 55.6 |
| 1 2 3 | 3.2135 | 27.74 | 2 | 559.7 | 87.1 | 67.2 | 54.7 |
| −1 2 3 | 3.2115 | 27.76 | 2 | 558.0 | 86.5 | 67.0 | 54.3 |
| 2 0 3 | 2.9655 | 30.11 | 2 | 404.5 | 38.2 | 51.1 | 27.0 |
| 2 0 −3 | 2.9626 | 30.14 | 2 | 405.7 | 38.3 | 51.2 | 27.1 |
| 1 1 −4 | 2.7806 | 32.17 | 2 | 77.6 | 1.2 | 21.0 | 4.1 |
| −1 1 5 | 2.7676 | 32.32 | 2 | 78.4 | 1.2 | 21.2 | 4.1 |
| 2 2 0 | 2.7257 | 32.83 | 2 | 111.2 | 2.4 | 34.4 | 10.4 |
| 2 −2 0 | 2.7256 | 32.83 | 2 | 110.9 | 2.4 | 34.6 | 10.5 |
| 2 2 2 | 2.7211 | 32.89 | 2 | 111.1 | 2.4 | 34.4 | 10.4 |
| −2 2 2 | 2.7195 | 32.91 | 2 | 109.6 | 2.3 | 34.4 | 10.3 |
| 0 2 −3 | 2.7180 | 32.93 | 2 | 178.4 | 6.1 | 30.4 | 8.1 |
| 0 2 5 | 2.6970 | 33.19 | 2 | 181.9 | 6.3 | 30.9 | 8.2 |
| 1 0 5 | 2.6946 | 33.22 | 2 | 231.8 | 10.1 | 37.3 | 12.0 |
| 1 0 −5 | 2.6927 | 33.25 | 2 | 228.8 | 9.9 | 36.8 | 11.7 |
| 2 0 4 | 2.6053 | 34.39 | 2 | 313.9 | 17.3 | 35.1 | 10.0 |
| 2 0 −4 | 2.6027 | 34.43 | 2 | 316.2 | 17.5 | 35.3 | 10.1 |
| 2 −2 1 | 2.5930 | 34.56 | 2 | 204.7 | 7.3 | 29.6 | 7.0 |
| 2 2 −1 | 2.5925 | 34.57 | 2 | 204.2 | 7.2 | 29.3 | 6.8 |
| 2 2 3 | 2.5846 | 34.68 | 2 | 204.3 | 7.2 | 29.6 | 6.9 |
| −2 2 3 | 2.5825 | 34.71 | 2 | 205.8 | 7.3 | 30.0 | 7.1 |
| 1 −2 3 | 2.5570 | 35.07 | 2 | 187.0 | 5.9 | 27.1 | 5.7 |
| 1 2 −3 | 2.5561 | 35.08 | 2 | 185.4 | 5.8 | 27.2 | 5.7 |
| 1 2 5 | 2.5399 | 35.31 | 2 | 191.0 | 6.0 | 27.6 | 5.9 |
| −1 2 5 | 2.5383 | 35.33 | 2 | 193.9 | 6.2 | 27.8 | 6.0 |
| 0 0 6 | 2.4038 | 37.38 | 2 | 193.6 | 5.5 | 24.0 | 4.0 |
| 3 0 2 | 2.3711 | 37.92 | 2 | 77.4 | 0.8 | 23.7 | 3.8 |
| 2 0 5 | 2.2908 | 39.30 | 2 | 300.7 | 11.8 | 41.1 | 10.7 |
| 2 0 −5 | 2.2886 | 39.34 | 2 | 299.9 | 11.7 | 41.1 | 10.7 |
| 1 −2 4 | 2.2592 | 39.87 | 2 | 377.8 | 18.1 | 57.0 | 20.1 |
| 1 2 −4 | 2.2584 | 39.89 | 2 | 375.0 | 17.8 | 56.8 | 19.9 |
| 1 2 6 | 2.2443 | 40.15 | 2 | 382.3 | 18.2 | 57.6 | 20.2 |
| −1 2 6 | 2.2430 | 40.17 | 2 | 381.6 | 18.1 | 57.6 | 20.2 |
| 2 −2 3 | 2.2043 | 40.91 | 2 | 237.9 | 6.8 | 39.4 | 9.1 |
| 2 2 −3 | 2.2031 | 40.93 | 2 | 236.0 | 6.6 | 39.1 | 9.0 |
| 2 2 5 | 2.1935 | 41.12 | 2 | 231.7 | 6.3 | 38.7 | 8.8 |
| −2 2 5 | 2.1914 | 41.16 | 2 | 232.8 | 6.4 | 39.0 | 8.9 |
| 3 2 1 | 2.1408 | 42.18 | 2 | 596.6 | 39.7 | 80.1 | 35.8 |
| −3 2 1 | 2.1402 | 42.19 | 2 | 596.5 | 39.7 | 80.0 | 35.7 |
| 3 2 0 | 2.1186 | 42.64 | 2 | 297.3 | 9.6 | 49.3 | 13.3 |
| 3 −2 0 | 2.1185 | 42.64 | 2 | 295.9 | 9.5 | 49.0 | 13.2 |
| 3 2 2 | 2.1166 | 42.68 | 2 | 302.0 | 9.9 | 49.9 | 13.6 |
| −3 2 2 | 2.1155 | 42.71 | 2 | 304.1 | 10.0 | 50.0 | 13.6 |
| 0 2 −5 | 2.0807 | 43.46 | 2 | 252.1 | 6.6 | 31.8 | 5.4 |
| 0 2 7 | 2.0666 | 43.77 | 2 | 244.8 | 6.2 | 31.3 | 5.1 |
| 0 4 2 | 2.0498 | 44.15 | 2 | 800.7 | 64.6 | 120.2 | 74.5 |
| 2 0 6 | 2.0269 | 44.67 | 2 | 401.0 | 15.8 | 53.8 | 14.6 |
| 2 0 −6 | 2.0251 | 44.71 | 2 | 398.5 | 15.5 | 53.5 | 14.4 |
| 1 −2 5 | 2.0059 | 45.16 | 2 | 423.6 | 17.2 | 57.1 | 16.2 |
| 1 2 −5 | 2.0052 | 45.18 | 2 | 428.9 | 17.6 | 58.0 | 16.7 |
| 2 2 −4 | 2.0038 | 45.22 | 2 | 116.5 | 1.3 | 27.6 | 3.8 |
| 1 2 7 | 1.9934 | 45.46 | 2 | 422.1 | 16.8 | 57.2 | 16.1 |
| −1 2 7 | 1.9923 | 45.49 | 2 | 422.3 | 16.8 | 57.4 | 16.1 |
| 0 4 0 | 1.9758 | 45.89 | 2 | 190.0 | 3.3 | 37.0 | 6.6 |
| 0 4 4 | 1.9676 | 46.09 | 2 | 145.3 | 1.9 | 30.7 | 4.5 |
| 1 4 1 | 1.9616 | 46.25 | 2 | 146.0 | 1.9 | 40.9 | 8.0 |
| −1 4 1 | 1.9614 | 46.25 | 2 | 145.8 | 1.9 | 40.5 | 7.8 |
| 3 −2 2 | 1.9588 | 46.31 | 2 | 266.7 | 6.4 | 46.2 | 10.1 |
| 3 2 −2 | 1.9580 | 46.33 | 2 | 266.9 | 6.4 | 46.5 | 10.2 |
| 1 4 3 | 1.9577 | 46.34 | 2 | 145.9 | 1.9 | 40.8 | 7.9 |
| −1 4 3 | 1.9572 | 46.35 | 2 | 145.7 | 1.9 | 40.4 | 7.7 |
| 3 2 4 | 1.9533 | 46.45 | 2 | 262.1 | 6.2 | 45.9 | 9.9 |
| −3 2 4 | 1.9516 | 46.49 | 2 | 258.3 | 6.0 | 45.2 | 9.7 |
| 3 −2 3 | 1.8444 | 49.37 | 2 | 411.8 | 13.3 | 60.5 | 15.6 |
| 3 2 −3 | 1.8434 | 49.40 | 2 | 410.0 | 13.1 | 60.3 | 15.5 |
| 3 2 5 | 1.8382 | 49.55 | 2 | 409.4 | 13.0 | 60.3 | 15.4 |
| −3 2 5 | 1.8364 | 49.60 | 2 | 409.7 | 13.0 | 60.5 | 15.4 |
| 1 −4 1 | 1.8340 | 49.67 | 2 | 153.3 | 1.8 | 36.1 | 5.5 |
| 1 4 −1 | 1.8339 | 49.67 | 2 | 150.7 | 1.8 | 36.1 | 5.5 |
| 1 4 5 | 1.8245 | 49.95 | 2 | 154.4 | 1.8 | 36.2 | 5.5 |
| −1 4 5 | 1.8239 | 49.96 | 2 | 154.8 | 1.8 | 35.8 | 5.3 |
| 4 0 2 | 1.8218 | 50.03 | 2 | 486.3 | 17.9 | 71.0 | 21.0 |
| 4 0 −2 | 1.8208 | 50.05 | 2 | 486.7 | 17.9 | 71.1 | 21.0 |
| 2 0 7 | 1.8082 | 50.43 | 2 | 277.6 | 5.7 | 42.8 | 7.5 |
| 2 0 −7 | 1.8066 | 50.48 | 2 | 277.5 | 5.7 | 42.8 | 7.5 |
| 0 0 8 | 1.8028 | 50.59 | 2 | 429.0 | 13.6 | 54.2 | 12.0 |
| 1 −2 6 | 1.7939 | 50.86 | 2 | 273.4 | 5.5 | 47.5 | 9.1 |
| 1 2 −6 | 1.7933 | 50.88 | 2 | 271.5 | 5.4 | 47.5 | 9.1 |
| 0 4 −2 | 1.7880 | 51.04 | 2 | 390.0 | 11.0 | 48.2 | 9.4 |
| 1 2 8 | 1.7835 | 51.18 | 2 | 264.0 | 5.0 | 46.1 | 8.5 |
| −1 2 8 | 1.7826 | 51.21 | 2 | 265.9 | 5.1 | 46.5 | 8.7 |
| 0 4 6 | 1.7760 | 51.41 | 2 | 389.8 | 10.8 | 48.7 | 9.5 |
| 2 4 0 | 1.7495 | 52.25 | 2 | 289.9 | 5.8 | 41.9 | 6.8 |
| 2 −4 0 | 1.7494 | 52.25 | 2 | 293.8 | 5.9 | 42.5 | 7.0 |
| 2 4 4 | 1.7443 | 52.41 | 2 | 290.8 | 5.8 | 41.7 | 6.7 |
| −2 4 4 | 1.7434 | 52.44 | 2 | 294.5 | 5.9 | 42.4 | 6.9 |
| 2 −4 1 | 1.6898 | 54.24 | 2 | 298.8 | 5.6 | 46.2 | 7.8 |
| 2 4 −1 | 1.6897 | 54.24 | 2 | 299.7 | 5.7 | 46.6 | 7.9 |
| 2 4 5 | 1.6826 | 54.49 | 2 | 311.5 | 6.1 | 48.5 | 8.5 |
| −2 4 5 | 1.6816 | 54.52 | 2 | 311.9 | 6.1 | 48.3 | 8.4 |
| 4 −2 1 | 1.6658 | 55.09 | 2 | 141.3 | 1.2 | 34.5 | 4.2 |
| 4 2 −1 | 1.6655 | 55.10 | 2 | 141.4 | 1.2 | 34.3 | 4.2 |
| 4 2 3 | 1.6638 | 55.16 | 2 | 143.2 | 1.2 | 34.5 | 4.2 |
| −4 2 3 | 1.6627 | 55.20 | 2 | 143.3 | 1.2 | 34.7 | 4.3 |
| 1 −4 3 | 1.6371 | 56.14 | 2 | 178.1 | 1.9 | 34.2 | 4.0 |
| 1 4 −3 | 1.6369 | 56.15 | 2 | 177.1 | 1.8 | 34.2 | 4.0 |
| 2 0 8 | 1.6267 | 56.53 | 2 | 212.7 | 2.6 | 40.2 | 5.5 |
| 1 4 7 | 1.6258 | 56.56 | 2 | 173.1 | 1.7 | 33.3 | 3.8 |
| 2 0 −8 | 1.6254 | 56.58 | 2 | 215.8 | 2.7 | 40.8 | 5.7 |
| 4 0 5 | 1.5771 | 58.47 | 2 | 276.9 | 4.1 | 53.8 | 9.4 |
| 4 0 −5 | 1.5756 | 58.53 | 2 | 278.0 | 4.1 | 54.1 | 9.5 |
| 2 −4 3 | 1.5321 | 60.37 | 2 | 240.0 | 2.9 | 38.8 | 4.7 |
| 2 4 −3 | 1.5318 | 60.38 | 2 | 240.4 | 2.9 | 39.2 | 4.7 |
| 2 4 7 | 1.5230 | 60.77 | 2 | 228.6 | 2.6 | 37.3 | 4.3 |
| −2 4 7 | 1.5220 | 60.81 | 2 | 227.4 | 2.5 | 37.0 | 4.2 |
| 2 −4 4 | 1.4459 | 64.38 | 2 | 321.6 | 4.4 | 49.4 | 6.9 |
| 2 4 −4 | 1.4455 | 64.40 | 2 | 315.6 | 4.3 | 48.5 | 6.6 |
| 0 0 10 | 1.4423 | 64.56 | 2 | 227.4 | 2.2 | 48.6 | 6.6 |
| 2 4 8 | 1.4367 | 64.85 | 2 | 317.0 | 4.3 | 49.4 | 6.8 |
| −2 4 8 | 1.4358 | 64.89 | 2 | 319.0 | 4.3 | 49.6 | 6.8 |
| 4 0 7 | 1.3904 | 67.29 | 2 | 199.5 | 1.6 | 41.3 | 4.5 |
| 4 0 −7 | 1.3890 | 67.36 | 2 | 196.6 | 1.5 | 41.0 | 4.4 |
| 0 2 −9 | 1.3639 | 68.77 | 2 | 284.7 | 3.0 | 50.0 | 6.4 |
| 4 4 0 | 1.3629 | 68.83 | 2 | 391.5 | 5.7 | 65.0 | 10.8 |
| 4 −4 0 | 1.3628 | 68.84 | 2 | 389.1 | 5.6 | 64.7 | 10.7 |
| 4 4 4 | 1.3606 | 68.97 | 2 | 392.7 | 5.7 | 65.2 | 10.9 |
| −4 4 4 | 1.3598 | 69.01 | 2 | 390.6 | 5.7 | 65.0 | 10.8 |
| 0 4 −6 | 1.3590 | 69.06 | 2 | 351.3 | 4.6 | 50.8 | 6.6 |
| 5 −2 2 | 1.3573 | 69.15 | 2 | 345.1 | 4.4 | 53.2 | 7.2 |
| 0 2 11 | 1.3572 | 69.16 | 2 | 280.0 | 2.9 | 49.3 | 6.2 |
| 5 2 −2 | 1.3569 | 69.18 | 2 | 349.2 | 4.5 | 54.0 | 7.4 |
| 5 2 4 | 1.3556 | 69.25 | 2 | 351.9 | 4.6 | 54.4 | 7.5 |
| −5 2 4 | 1.3546 | 69.31 | 2 | 356.2 | 4.7 | 54.9 | 7.6 |
| 2 4 9 | 1.3515 | 69.49 | 2 | 225.4 | 1.9 | 38.7 | 3.8 |
| −2 4 9 | 1.3506 | 69.55 | 2 | 224.0 | 1.8 | 38.8 | 3.8 |
| 0 4 10 | 1.3485 | 69.67 | 2 | 339.8 | 4.2 | 49.2 | 6.1 |

### Limits

As a test, six supercells were drawn from the harmonic phonons' own distribution of displacements, with zero-point motion. This is the rms force that the harmonic constants miss in them, as a share of the whole, at the first of 100, 300 and 600 K where it passes 40%. The test's supercell is smaller than the phonons', and has harmonic constants of its own. A large share need not shift an element's mean frequency much.

| T (K) | All atoms of F3 | Li | Ga | Pd | I |
| --- | --- | --- | --- | --- | --- |
| 300 | 36% | 55% | 32% | 30% | 37% |
| 600 | 51% | 70% | 52% | 40% | 50% |

Texture, absorption, anomalous scattering and diffuse scattering are left out. Each ordering is periodic, so lines that come only from its order would be weaker, broader or absent in a disordered sample. In F3 51% of the rms force at 600 K isn't harmonic, so its values at that temperature and above are rough. For Li in F3 55% of the rms force isn't harmonic at 300 K, so that element's motion is rough from there. No separate long-range electric term is added to the phonons, so the splitting of longitudinal from transverse optical modes is missing at Γ and rough near it.

## Local structure and the atoms' vibrations of polymorph F3

The phonons here are calculated in the learned interatomic potential that was used for the structure search.

Total scattering and X-ray absorption fine structure see distances between atoms, blurred by vibration. Neighbours tend to move together, so the blur is less than their separate motions would give. For two atoms joined by the unit vector d, the mean square relative displacement is σ² = d·U₁·d + d·U₂·d − 2⟨(d·u₁)(d·u₂)⟩, where U is an atom's own mean square displacement and the last term is summed over all the phonons with their phases.

Polymorph F3's values are those of ordering F3-1 (P1, 28 atoms) alone. It stands for 100% of the weight at 300 K, which is its own and that of any other orderings that weren't calculated and are assigned to it. It is periodic, so disorder among the sites isn't included.

### Polymorph F3

The phonons are the learned potential's, from a supercell of 1456 atoms and a mesh of 10×10×6 wave vectors. Distances are those of its static structure, with no thermal expansion.

#### Near contacts

Each row is a set of contacts that symmetry makes equal, in the first shell of its two elements. Two elements are listed if their shortest distance is within 1.25 times the larger of their nearest-neighbour distances. A shell ends at the widest gap in their distances that begins within 1.35 times the shortest. σ² is in Å². The last column is the share of the two atoms' separate motion at 300 K that their moving together removes.

| Pair | Length (Å) | In the primitive cell | σ² at 20 K | σ² at 100 K | σ² at 200 K | σ² at 300 K | σ² at 450 K | σ² at 600 K | Correlation |
| --- | --- | --- | --- | --- | --- | --- | --- | --- | --- |
| Li–Pd | 3.027 | 2 | 0.0121 | 0.0148 | 0.0221 | 0.0307 | 0.0443 | 0.0583 | 34% |
| Li–Pd | 3.031 | 2 | 0.0122 | 0.0149 | 0.0223 | 0.0310 | 0.0448 | 0.0589 | 34% |
| Li–I | 2.929 | 2 | 0.0132 | 0.0163 | 0.0248 | 0.0347 | 0.0504 | 0.0665 | 52% |
| Li–I | 2.933 | 2 | 0.0132 | 0.0164 | 0.0249 | 0.0349 | 0.0507 | 0.0668 | 51% |
| Li–I | 2.933 | 2 | 0.0127 | 0.0163 | 0.0250 | 0.0351 | 0.0509 | 0.0671 | 40% |
| Li–I | 2.936 | 2 | 0.0127 | 0.0157 | 0.0236 | 0.0331 | 0.0479 | 0.0631 | 48% |
| Li–I | 2.944 | 2 | 0.0127 | 0.0158 | 0.0240 | 0.0336 | 0.0487 | 0.0642 | 46% |
| Li–I | 2.954 | 2 | 0.0131 | 0.0173 | 0.0268 | 0.0378 | 0.0550 | 0.0726 | 38% |
| Li–I | 2.955 | 2 | 0.0141 | 0.0173 | 0.0267 | 0.0376 | 0.0548 | 0.0723 | 47% |
| Li–I | 2.965 | 2 | 0.0140 | 0.0175 | 0.0270 | 0.0380 | 0.0554 | 0.0731 | 45% |
| Li–I | 2.998 | 2 | 0.0147 | 0.0199 | 0.0319 | 0.0454 | 0.0665 | 0.0879 | 32% |
| Li–I | 3.020 | 2 | 0.0152 | 0.0211 | 0.0343 | 0.0490 | 0.0718 | 0.0950 | 29% |
| Li–I | 3.030 | 2 | 0.0147 | 0.0211 | 0.0344 | 0.0492 | 0.0721 | 0.0954 | 28% |
| Li–I | 3.034 | 2 | 0.0147 | 0.0213 | 0.0348 | 0.0498 | 0.0730 | 0.0965 | 28% |
| Ga–Pd | 2.455 | 2 | 0.0020 | 0.0024 | 0.0037 | 0.0051 | 0.0074 | 0.0098 | 82% |
| Ga–Pd | 2.457 | 2 | 0.0020 | 0.0025 | 0.0037 | 0.0052 | 0.0075 | 0.0099 | 82% |
| Ga–Pd | 2.465 | 2 | 0.0021 | 0.0026 | 0.0039 | 0.0055 | 0.0080 | 0.0105 | 83% |
| Ga–Pd | 2.467 | 2 | 0.0021 | 0.0026 | 0.0040 | 0.0056 | 0.0081 | 0.0107 | 83% |
| Ga–I | 2.565 | 1 | 0.0018 | 0.0020 | 0.0030 | 0.0041 | 0.0059 | 0.0078 | 87% |
| Ga–I | 2.566 | 1 | 0.0018 | 0.0021 | 0.0030 | 0.0041 | 0.0059 | 0.0078 | 87% |
| Ga–I | 2.568 | 1 | 0.0018 | 0.0021 | 0.0030 | 0.0042 | 0.0060 | 0.0079 | 89% |
| Ga–I | 2.570 | 1 | 0.0018 | 0.0021 | 0.0030 | 0.0042 | 0.0061 | 0.0080 | 89% |
| Ga–I | 2.794 | 2 | 0.0033 | 0.0059 | 0.0105 | 0.0154 | 0.0229 | 0.0304 | 61% |
| Ga–I | 2.794 | 2 | 0.0033 | 0.0058 | 0.0104 | 0.0153 | 0.0227 | 0.0301 | 61% |
| Ga–I | 2.798 | 2 | 0.0033 | 0.0061 | 0.0109 | 0.0160 | 0.0238 | 0.0316 | 58% |
| Ga–I | 2.799 | 2 | 0.0034 | 0.0061 | 0.0110 | 0.0161 | 0.0239 | 0.0317 | 59% |
| Pd–I | 2.656 | 2 | 0.0017 | 0.0022 | 0.0034 | 0.0049 | 0.0071 | 0.0094 | 86% |
| Pd–I | 2.657 | 2 | 0.0017 | 0.0022 | 0.0035 | 0.0049 | 0.0072 | 0.0095 | 86% |
| Pd–I | 2.658 | 2 | 0.0017 | 0.0022 | 0.0034 | 0.0049 | 0.0071 | 0.0094 | 88% |
| Pd–I | 2.658 | 2 | 0.0017 | 0.0022 | 0.0034 | 0.0048 | 0.0071 | 0.0093 | 88% |
| Pd–I | 2.825 | 2 | 0.0023 | 0.0033 | 0.0056 | 0.0081 | 0.0120 | 0.0159 | 73% |
| Pd–I | 2.832 | 2 | 0.0023 | 0.0034 | 0.0058 | 0.0084 | 0.0124 | 0.0165 | 72% |
| Pd–I | 2.833 | 2 | 0.0023 | 0.0034 | 0.0058 | 0.0084 | 0.0124 | 0.0165 | 72% |
| Pd–I | 2.841 | 2 | 0.0023 | 0.0035 | 0.0060 | 0.0087 | 0.0129 | 0.0171 | 71% |

Where a shell is narrow, a measurement sees its thermal σ² and the static variance of its lengths added together. By kind, and split at any gap of over 0.2 Å, these are:

| Pair | Contacts in the primitive cell | Mean length (Å) | Static variance (Å²) | Thermal σ² at 20 K (Å²) | At 300 K | Range of lengths (Å) | Range of σ² at 300 K |
| --- | --- | --- | --- | --- | --- | --- | --- |
| Li–Pd | 4 | 3.029 | 0.0000 | 0.0121 | 0.0308 | 3.027 to 3.031 | 0.0307 to 0.0310 |
| Li–I | 24 | 2.969 | 0.0015 | 0.0138 | 0.0399 | 2.929 to 3.034 | 0.0331 to 0.0498 |
| Ga–Pd | 8 | 2.461 | 0.0000 | 0.0020 | 0.0054 | 2.455 to 2.467 | 0.0051 to 0.0056 |
| Ga–I from 2.56 Å | 4 | 2.567 | 0.0000 | 0.0018 | 0.0042 | 2.565 to 2.570 | 0.0041 to 0.0042 |
| Ga–I from 2.79 Å | 8 | 2.796 | 0.0000 | 0.0033 | 0.0157 | 2.794 to 2.799 | 0.0153 to 0.0161 |
| Pd–I | 16 | 2.745 | 0.0077 | 0.0020 | 0.0067 | 2.656 to 2.841 | 0.0048 to 0.0087 |

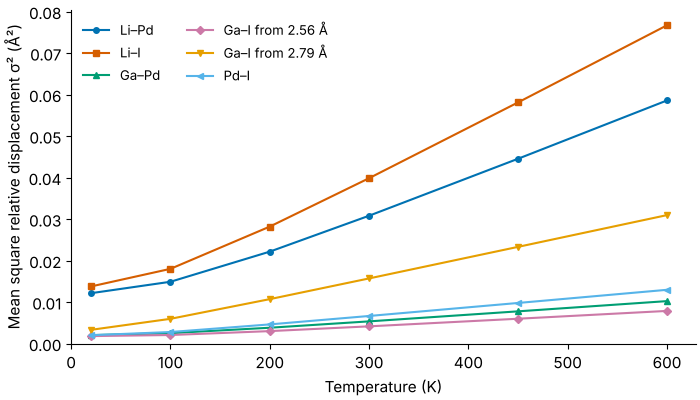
The mean σ² of each kind of near contact in F3. A stiff bond has a small value that rises slowly.

#### Pair distribution

Every pair within 13.5 Å adds a Gaussian of variance σ² at its distance. With ρᵢⱼ(r) the pairs of two elements per Å and per atom, each counted from both of its atoms, ρ the atoms per Å³ and w an element's weight, G(r) = Σ wᵢ·wⱼ·ρᵢⱼ(r)/(⟨w⟩²·r) − 4πr·ρ. Here ρ = 1/30.109. For X-rays w is taken as the atomic number, and for neutrons it is the natural element's scattering length in pymatgen's table. That length is negative for Li, whose pairs with the other elements give negative peaks. At 300 K, in 1/Å²:

| r (Å) | X-rays | neutrons |
| --- | --- | --- |
| 1.20 | −0.50 | −0.50 |
| 1.30 | −0.54 | −0.54 |
| 1.40 | −0.58 | −0.58 |
| 1.50 | −0.63 | −0.63 |
| 1.60 | −0.67 | −0.67 |
| 1.70 | −0.71 | −0.71 |
| 1.80 | −0.75 | −0.75 |
| 1.90 | −0.79 | −0.79 |
| 2.00 | −0.83 | −0.83 |
| 2.10 | −0.88 | −0.88 |
| 2.20 | −0.92 | −0.91 |
| 2.30 | −0.86 | −0.72 |
| 2.40 | −0.22 | 0.89 |
| 2.50 | 0.42 | 2.05 |
| 2.60 | 1.17 | 2.00 |
| 2.70 | 1.34 | 1.59 |
| 2.80 | 0.90 | 0.96 |
| 2.90 | 0.25 | −0.07 |
| 3.00 | −0.75 | −1.34 |
| 3.10 | −1.10 | −1.63 |
| 3.20 | −1.14 | −1.39 |
| 3.30 | −1.11 | −1.08 |
| 3.40 | −1.09 | −0.92 |
| 3.50 | −1.08 | −0.86 |
| 3.60 | −1.00 | −0.79 |
| 3.70 | −0.76 | −0.62 |
| 3.80 | −0.10 | −0.17 |
| 3.90 | 1.08 | 0.75 |
| 4.00 | 2.27 | 1.80 |
| 4.10 | 2.89 | 2.42 |
| 4.20 | 3.07 | 2.52 |
| 4.30 | 2.77 | 2.05 |
| 4.40 | 1.63 | 0.94 |
| 4.50 | 0.24 | −0.20 |
| 4.60 | −0.51 | −0.67 |
| 4.70 | −0.58 | −0.55 |
| 4.80 | −0.47 | −0.43 |
| 4.90 | −0.47 | −0.57 |
| 5.00 | −0.65 | −0.83 |
| 5.10 | −0.77 | −0.79 |
| 5.20 | −0.60 | −0.37 |
| 5.30 | −0.60 | −0.38 |
| 5.40 | −0.89 | −0.86 |
| 5.50 | −1.14 | −1.25 |
| 5.60 | −1.19 | −1.38 |
| 5.70 | −1.02 | −1.28 |
| 5.80 | −0.78 | −1.07 |
| 5.90 | −0.65 | −0.89 |
| 6.00 | −0.61 | −0.64 |
| 6.10 | −0.51 | −0.22 |
| 6.20 | −0.28 | 0.24 |
| 6.30 | −0.08 | 0.40 |
| 6.40 | −0.13 | 0.19 |
| 6.50 | −0.37 | −0.21 |
| 6.60 | −0.57 | −0.52 |
| 6.70 | −0.56 | −0.61 |
| 6.80 | −0.18 | −0.36 |
| 6.90 | 0.71 | 0.36 |
| 7.00 | 1.88 | 1.37 |
| 7.10 | 2.58 | 2.03 |
| 7.20 | 2.32 | 1.90 |
| 7.30 | 1.41 | 1.25 |
| 7.40 | 0.46 | 0.55 |
| 7.50 | −0.23 | −0.02 |
| 7.60 | −0.59 | −0.41 |
| 7.70 | −0.64 | −0.55 |
| 7.80 | −0.50 | −0.41 |
| 7.90 | −0.31 | −0.08 |
| 8.00 | −0.16 | 0.18 |

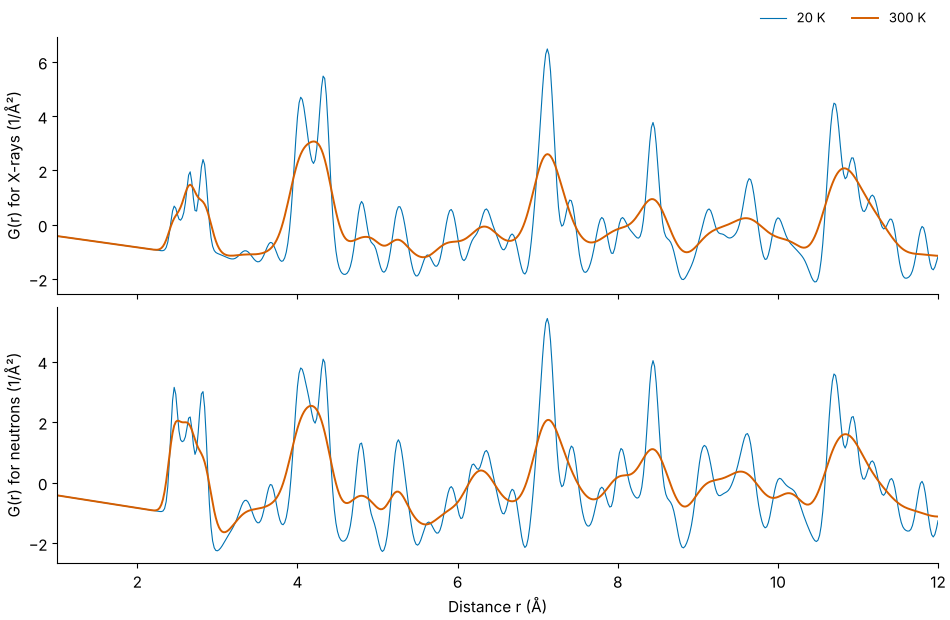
The reduced pair distribution function of F3 at 20 and 300 K, weighted for X-rays and for neutrons. The peaks' widths come from harmonic vibration alone, with no instrument's blur.

#### Kinetic energies and isotopes

An atom's kinetic energy K is half of its share of every mode's energy, and its mean force constant is its mass times its mean square angular frequency. K exceeds the classical 3kT/2 by an amount that, when hot, goes as the force constant over the mass, so among one element's sites the stiffest draws the heavy isotopes most. Modes too soft to count elsewhere are given their classical energy here. For a nominal isotope one unit heavier than the element's mean mass m, whether or not it has one, ln β = (K/kT − 3/2)/(m + 1), to first order in the mass. For the first site below at 300 K that is (41.978/25.852 − 1.5)/(6.94 + 1) = 15.59×10⁻³. Between two phases at equilibrium the difference of their 1000 ln β is the vibrational part of the fractionation, per thousand. In the heaviest elements the nucleus's size matters more.

| Element | Atoms | Nearest neighbour (Å) | K at 20 K (meV) | K at 300 K | K at 600 K | Force constant (N/m) | 1000 ln β at 300 K | At 600 K |
| --- | --- | --- | --- | --- | --- | --- | --- | --- |
| Li | 2 | 2.933 | 19.107 | 41.978 | 79.178 | 18 | 15.59 | 3.95 |
| Li | 2 | 2.929 | 19.122 | 41.986 | 79.183 | 18 | 15.63 | 3.96 |
| Ga | 1 | 2.457 | 14.353 | 40.955 | 78.660 | 123 | 1.19 | 0.30 |
| Ga | 1 | 2.455 | 14.381 | 40.962 | 78.663 | 123 | 1.19 | 0.30 |
| Ga | 1 | 2.465 | 14.299 | 40.926 | 78.645 | 121 | 1.17 | 0.30 |
| Ga | 1 | 2.467 | 14.263 | 40.916 | 78.640 | 120 | 1.17 | 0.30 |
| Pd | 2 | 2.457 | 12.444 | 40.382 | 78.366 | 137 | 0.58 | 0.15 |
| Pd | 2 | 2.455 | 12.461 | 40.386 | 78.368 | 137 | 0.58 | 0.15 |
| I | 1 | 2.841 | 7.488 | 39.317 | 77.826 | 54 | 0.16 | 0.04 |
| I | 1 | 2.832 | 7.648 | 39.342 | 77.839 | 57 | 0.17 | 0.04 |
| I | 1 | 2.568 | 7.551 | 39.417 | 77.878 | 65 | 0.19 | 0.05 |
| I | 1 | 2.565 | 7.610 | 39.421 | 77.880 | 65 | 0.19 | 0.05 |
| I | 2 | 2.658 | 7.643 | 39.407 | 77.872 | 64 | 0.19 | 0.05 |
| I | 2 | 2.658 | 7.641 | 39.407 | 77.872 | 64 | 0.19 | 0.05 |
| I | 2 | 2.657 | 7.833 | 39.436 | 77.887 | 67 | 0.20 | 0.05 |
| I | 2 | 2.656 | 7.823 | 39.436 | 77.887 | 67 | 0.20 | 0.05 |
| I | 1 | 2.825 | 7.723 | 39.359 | 77.848 | 59 | 0.18 | 0.04 |
| I | 1 | 2.833 | 7.573 | 39.334 | 77.835 | 56 | 0.17 | 0.04 |
| I | 1 | 2.566 | 7.563 | 39.413 | 77.876 | 65 | 0.19 | 0.05 |
| I | 1 | 2.570 | 7.506 | 39.409 | 77.874 | 64 | 0.19 | 0.05 |

### Limits

As a test, six supercells were drawn from the harmonic phonons' own distribution of displacements, with zero-point motion. This is the rms force that the harmonic constants miss in them, as a share of the whole, at the first of 100, 300 and 600 K where it passes 40%. The test's supercell is smaller than the phonons', and has harmonic constants of its own. A large share need not shift an element's mean frequency much.

| T (K) | All atoms of F3 | Li | Ga | Pd | I |
| --- | --- | --- | --- | --- | --- |
| 300 | 36% | 55% | 32% | 30% | 37% |
| 600 | 51% | 70% | 52% | 40% | 50% |

The motion is harmonic, so the peaks are symmetric. These values have no error bar of their own. In F3 51% of the rms force at 600 K isn't harmonic, so its values at that temperature and above are rough. For Li in F3 55% of the rms force isn't harmonic at 300 K, so that element's motion is rough from there. No separate long-range electric term is added to the phonons, so the splitting of longitudinal from transverse optical modes is missing at Γ and rough near it.

## Optical properties of LiGaPdI4 in polymorph F3

Values are for ordering F3-1 (P1) alone. It stands for 100% of this polymorph's weight at 300 K, which includes any orderings that have no DFT of their own.

#### Set-up

The cell has 28 atoms, and these vectors in Å, which fix the axes x, y and z and all fractional coordinates: a₁ = (7.4637, -0.0015, 0.0010); a₂ = (-0.0010, 8.1420, 0.0350); a₃ = (0.0145, 4.1214, 14.3204). The ground state is that of r²SCAN+rVV10 in VASP, at 600 eV on a 3×2×2 mesh, with 248 valence electrons.

```
       N       E                     dE             d eps       ncg     rms          rms(c)
DAV:   1    -0.553078562587E+03   -0.55308E+03   -0.72718E+00  3416   0.138E+01    0.691E+00
DAV:   2    -0.552967619969E+03    0.11094E+00   -0.77270E-01  3872   0.104E+01    0.471E+00
DAV:   3    -0.552975689015E+03   -0.80690E-02   -0.21157E-01  3680   0.420E+00    0.339E+00
DAV:   4    -0.552980638445E+03   -0.49494E-02   -0.61246E-02  4576   0.933E-01    0.286E+00
DAV:   5    -0.552981777767E+03   -0.11393E-02   -0.45050E-02  4328   0.862E-01    0.226E+00
DAV:   6    -0.552979173930E+03    0.26038E-02   -0.10842E-02  3968   0.764E-01    0.772E-01
DAV:   7    -0.552981053552E+03   -0.18796E-02   -0.30201E-03  3704   0.493E-01    0.106E+00
DAV:   8    -0.552981764802E+03   -0.71125E-03   -0.15468E-03  4216   0.104E-01    0.179E+00
DAV:   9    -0.552981241996E+03    0.52281E-03   -0.39980E-04  3640   0.801E-02    0.135E+00
DAV:  10    -0.552980646092E+03    0.59590E-03   -0.21642E-04  3904   0.864E-02    0.872E-01
DAV:  11    -0.552980255327E+03    0.39076E-03   -0.87273E-05  3296   0.369E-02    0.507E-01
DAV:  12    -0.552980227871E+03    0.27456E-04   -0.87263E-06  2064   0.179E-02    0.484E-01
DAV:  13    -0.552979919074E+03    0.30880E-03   -0.18122E-05  2160   0.518E-02    0.151E-01
DAV:  14    -0.552979959788E+03   -0.40713E-04   -0.25843E-05  2296   0.303E-02    0.181E-01
DAV:  15    -0.552979839760E+03    0.12003E-03   -0.28877E-05  2592   0.260E-02    0.507E-02
DAV:  16    -0.552979847960E+03   -0.82003E-05   -0.26915E-06  1800   0.113E-02
   1 F= -.55297985E+03 E0= -.55297985E+03  d E =-.549863E-14
```

Its density was then held while many empty bands were found on other meshes. ε₂ is the sum of the squared dipoles of all the vertical transitions at each energy, broadened by Gaussians of 0.1 eV, since tetrahedra need too much memory in so large a cell. This treats electrons and holes as independent, so it has no excitons, no local fields and no transitions that need a phonon. These are the optical run's main settings.

```
ENCUT = 600
NBANDS = 370
ISMEAR = 0
SIGMA = 0.1
METAGGA = R2SCAN
LUSE_VDW = True
BPARAM = 11.95
CPARAM = 0.0093
ICHARG = 11
LOPTICS = True
OMEGAMAX = 120
NEDOS = 12001
CSHIFT = 1e-06
```

#### Convergence

Both meshes are moved off Γ by half a step, along each axis that has more than one point. A point that lies right on a light band's edge gives that edge too much weight. Here the edge isn't at Γ, so the mesh whose least direct gap is nearer the true one may overshoot, and the other fall short.

On the 4×3×2 mesh VASP's real part begins with the static tensor:

```
  frequency dependent      REAL DIELECTRIC FUNCTION (independent particle, no local field effects) density-density
     E(ev)        X           Y           Z
    0.000000    6.660676    7.346708    6.309254
```

On the 5×4×3 mesh VASP's real part begins with the static tensor:

```
  frequency dependent      REAL DIELECTRIC FUNCTION (independent particle, no local field effects) density-density
     E(ev)        X           Y           Z
    0.000000    6.661155    7.350707    6.313477
```

| Mesh | Distinct points | Bands | Complete to (eV) | Least direct gap (eV) | ε₁(0) along x | Along y | Along z | Mean |
| --- | --- | --- | --- | --- | --- | --- | --- | --- |
| 4×3×2 | 12 | 384 | 23.74 | 1.458 | 6.658 | 7.343 | 6.307 | 6.769 |
| 5×4×3 | 30 | 384 | 23.77 | 1.348 | 6.659 | 7.347 | 6.311 | 6.772 |

A run is complete up to its top band's lowest level, measured from the valence top. VASP rounds the number of bands up to suit its processors, so two meshes can have unlike numbers. The finer mesh is the one used from here on. As a check, the static limit was also summed directly from the dipoles at the mesh's points, as ε = 1 + (8π e²/V) Σ w r²/ΔE, where r² is the squared dipole as a mean over x, y and z, with e² = 14.400 eV Å, V = 869.17 Å³ and w each point's weight with its spins. That gives 6.772, against 6.775 from VASP. Up to 21 eV, where both runs are complete, this sum is 6.739 on the coarser mesh and 6.741 on the finer. The table shows how this sum and the oscillator strengths build up with the transitions' energy.

| Up to (eV) | ε₁(0) so far | Electrons' worth of strength |
| --- | --- | --- |
| 2 | 1.784 | 1.65 |
| 3 | 2.748 | 5.14 |
| 4 | 3.173 | 8.42 |
| 5 | 3.821 | 16.77 |
| 6 | 4.468 | 28.95 |
| 7 | 4.980 | 42.74 |
| 8 | 5.592 | 64.40 |
| 9 | 5.977 | 81.82 |
| 10 | 6.217 | 95.36 |
| 12 | 6.474 | 114.51 |
| 14 | 6.599 | 127.67 |
| 16 | 6.667 | 137.15 |
| 18 | 6.706 | 144.19 |
| 20 | 6.732 | 150.10 |
| 22 | 6.749 | 154.78 |
| 24 | 6.760 | 158.35 |
| 26 | 6.765 | 160.50 |
| 28 | 6.767 | 161.28 |
| 30 | 6.767 | 161.60 |
| all | 6.772 | 169.45 |

A complete set of bands would give about the cell's 248 electrons, so 79 are missing, all in transitions above 23.77 eV. One electron's strength at the energy ΔE adds (4π e² ħ²/mV)/ΔE² = 1.59 eV²/ΔE² to the static permittivity. So the permittivity here is too low, by at most 79 × 1.59/23.77² = 0.22, and by less as far as those transitions lie higher.

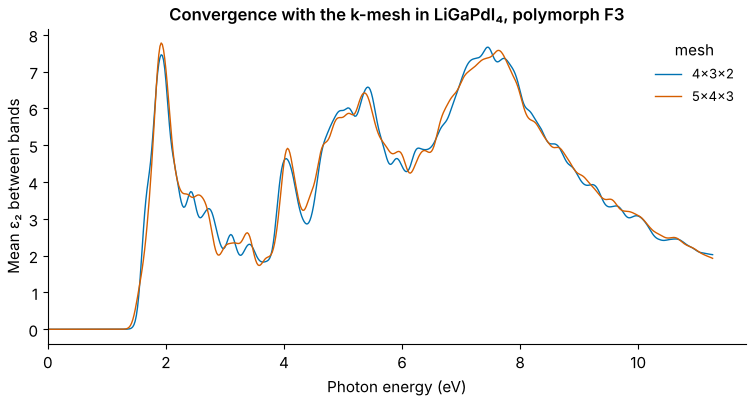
The mean ε₂ of transitions between bands on each k-mesh, as calculated, with no shift and no further smoothing.

#### The gap

The band edges were sought on the finer mesh and in a further run at the held density, at Γ and at the band edges' own points. These are VASP's levels in eV round the gap, where the edges and the least direct gap lie.

```
 k-point     2 :       0.0000    0.0000    0.0000
  band No.  band energies     occupation
    123       3.0893      2.00000
    124       3.1770      2.00000
    125       4.5740      0.00000
    126       4.7541      0.00000
 k-point     3 :       0.5000    0.0000    0.5000
  band No.  band energies     occupation
    123       2.9721      2.00000
    124       2.9818      2.00000
    125       4.2423      0.00000
    126       4.4332      0.00000
```

So r²SCAN+rVV10 has the valence top at Γ and the conduction bottom at (0.5, 0, 0.5), and its gap is 4.2423 − 3.1770 = 1.065 eV. The least direct gap is 1.260 eV, at (0.5, 0, 0.5).

A semilocal functional tends to make gaps too narrow, so the levels were calculated again in the hybrid HSE06. A gap needs fewer k-points than a spectrum does. It was run at 500 eV on a 2×2×1 mesh, with the band edges' own points added at no weight where the mesh lacks them. r²SCAN was run first with the same settings and no rVV10, to give the starting orbitals and a gap to compare with.

```
 k-point     1 :       0.0000    0.0000    0.0000
  band No.  band energies     occupation
    123       3.0928      2.00000
    124       3.1802      2.00000
    125       4.5895      0.00000
    126       4.7638      0.00000
 k-point     5 :       0.5000    0.0000    0.5000
  band No.  band energies     occupation
    123       2.9761      2.00000
    124       2.9873      2.00000
    125       4.2581      0.00000
    126       4.4479      0.00000
```

Its gap is 4.2581 − 3.1802 = 1.078 eV, and its least direct gap among these few points 1.271 eV. The hybrid then took these settings and cycles.

```
ENCUT = 500
NBANDS = 144
GGA = PE
LHFCALC = True
HFSCREEN = 0.20787
PRECFOCK = Fast
```

```
       N       E                     dE             d eps       ncg     rms          rms(c)
DAV:   1    -0.933957186890E+02   -0.93396E+02   -0.38719E+00  2176   0.119E+01    0.494E+00
DAV:   2    -0.934746982326E+02   -0.78980E-01   -0.66204E-01  2080   0.387E+00    0.429E+00
DAV:   3    -0.934674932467E+02    0.72050E-02   -0.83154E-02  2624   0.172E+00    0.403E+00
DAV:   4    -0.934694056937E+02   -0.19124E-02   -0.23045E-02  2112   0.697E-01    0.325E+00
DAV:   5    -0.934698402953E+02   -0.43460E-03   -0.22403E-03  1472   0.402E-01    0.256E+00
DAV:   6    -0.934698856150E+02   -0.45320E-04   -0.16858E-03  1360   0.316E-01    0.201E+00
DAV:   7    -0.934702751505E+02   -0.38954E-03   -0.18050E-03  1232   0.158E-01    0.154E+00
DAV:   8    -0.934704893619E+02   -0.21421E-03   -0.41851E-04  1024   0.115E-01
   1 F= -.93470489E+02 E0= -.93470489E+02  d E =-.590688E-14
```

These are its levels at every point that was run.

```
 k-point     1 :       0.0000    0.0000    0.0000
  band No.  band energies     occupation
    123       2.7734      2.00000
    124       2.8710      2.00000
    125       4.7416      0.00000
    126       4.9421      0.00000
 k-point     2 :       0.5000    0.0000    0.0000
  band No.  band energies     occupation
    123       2.4896      2.00000
    124       2.7537      2.00000
    125       4.4860      0.00000
    126       4.5045      0.00000
 k-point     3 :       0.0000    0.5000    0.0000
  band No.  band energies     occupation
    123       2.3992      2.00000
    124       2.4616      2.00000
    125       4.5725      0.00000
    126       4.6041      0.00000
 k-point     4 :       0.5000    0.5000    0.0000
  band No.  band energies     occupation
    123       2.3301      2.00000
    124       2.3864      2.00000
    125       4.7955      0.00000
    126       4.8538      0.00000
 k-point     5 :       0.5000    0.0000    0.5000
  band No.  band energies     occupation
    123       2.6444      2.00000
    124       2.6541      2.00000
    125       4.3739      0.00000
    126       4.5930      0.00000
```

The valence top lies at Γ and the conduction bottom at (0.5, 0, 0.5), so the gap is 4.3739 − 2.8710 = 1.503 eV. Among these points the least direct gap is 1.720 eV, at (0.5, 0, 0.5). At the same settings the hybrid thus changes the gap by +0.425 eV. Those settings, with no rVV10, a lower cutoff and fewer points, take the gap from r²SCAN+rVV10's 1.065 to 1.078 eV, which no error bar here covers. Against the gap of the spectrum's own bands, HSE06's lies 1.5029 − 1.0653 = 0.4376 eV higher. Moving all their empty levels up by that puts their least direct gap at 1.260 + 0.438 = 1.70 eV.

For an error bar both were run again on a 2×1×1 mesh. First r²SCAN, then HSE06:

```
 k-point     1 :       0.0000    0.0000    0.0000
  band No.  band energies     occupation
    123       3.1104      2.00000
    124       3.1988      2.00000
    125       4.5954      0.00000
    126       4.7617      0.00000
 k-point     3 :       0.5000    0.0000    0.5000
  band No.  band energies     occupation
    123       2.9930      2.00000
    124       3.0064      2.00000
    125       4.2438      0.00000
    126       4.4371      0.00000
```

```
 k-point     1 :       0.0000    0.0000    0.0000
  band No.  band energies     occupation
    123       2.7165      2.00000
    124       2.8145      2.00000
    125       4.7743      0.00000
    126       4.9662      0.00000
 k-point     3 :       0.5000    0.0000    0.5000
  band No.  band energies     occupation
    123       2.5734      2.00000
    124       2.5856      2.00000
    125       4.3961      0.00000
    126       4.6168      0.00000
```

Here the gaps are 4.2438 − 3.1988 = 1.045 eV and 4.3961 − 2.8145 = 1.582 eV, so the hybrid's change is +0.537 eV. HSE06's gaps on the two meshes differ by |1.5029 − 1.5816| = 0.0787 eV.

Heavy atoms' orbitals make up part of the band edges, so r²SCAN was also run with spinors and spin–orbit coupling, self-consistently on a 2×2×1 mesh with the band edges' own points added. Without the coupling it gave edges that are already printed above. These are the edges with it, where each level holds one electron.

```
 k-point     1 :       0.0000    0.0000    0.0000
  band No.  band energies     occupation
    245       3.2295      1.00000
    246       3.2295      1.00000
    247       3.3524      1.00000
    248       3.3524      1.00000
    249       4.6237      0.00000
    250       4.6237      0.00000
    251       4.7899      0.00000
    252       4.7899      0.00000
 k-point     5 :       0.5000    0.0000    0.5000
  band No.  band energies     occupation
    245       3.1010      1.00000
    246       3.1010      1.00000
    247       3.1093      1.00000
    248       3.1093      1.00000
    249       4.2933      0.00000
    250       4.2933      0.00000
    251       4.4821      0.00000
    252       4.4821      0.00000
```

The gap goes from 4.2581 − 3.1802 = 1.078 eV to 4.2933 − 3.3524 = 0.941 eV, a change of -0.137 eV. Added to HSE06's gap, that gives 1.37 eV. The spectrum below leaves the coupling out.

#### Which transitions are allowed

A transition's oscillator strength along an axis is f = ΔE |r|² / (ħ²/2m), with r the dipole between its two states, read from VASP's file WAVEDER. It is added up over degenerate levels, for one spin. ħ²/2m is 3.810 eV Å². Here and below, physical constants are CODATA's. V1 is the highest filled band and C1 the lowest empty one. Here a transition counts as allowed if f reaches 0.05 along some axis, as forbidden if it stays under 0.001, and as weak in between. These are the lowest at the points of the further run, among those from at most the 11 highest filled bands to at most the 7 lowest empty ones, with r²SCAN+rVV10's own energies.

At (0.5, -0.125, 0.167):

| ΔE (eV) | From | To | r² along x, y, z (Å²) | f along x | f along y | f along z | Kind |
| --- | --- | --- | --- | --- | --- | --- | --- |
| 1.348 | V1 (I p 69% and Pd d 28%) | C1 (Pd d 36%, Ga s 32% and I p 27%) | 0.0020, 0.0033, 0.0044 | 0.0007 | 0.0012 | 0.0016 | weak |
| 1.456 | V1 (I p 69% and Pd d 28%) | C2 (Ga s 34%, Pd d 33% and I p 28%) | 0.0013, 0.0105, 0.0144 | 0.0005 | 0.0040 | 0.0055 | weak |
| 1.494 | V2 (I p 68% and Pd d 29%) | C1 (Pd d 36%, Ga s 32% and I p 27%) | 0.0018, 0.0064, 0.0138 | 0.0007 | 0.0025 | 0.0054 | weak |
| 1.602 | V2 (I p 68% and Pd d 29%) | C2 (Ga s 34%, Pd d 33% and I p 28%) | 0.0023, 0.0074, 0.0063 | 0.0010 | 0.0031 | 0.0027 | weak |
| 1.608 | V3 (I p 56% and Pd d 39%) | C1 (Pd d 36%, Ga s 32% and I p 27%) | 0.0027, 0.2483, 0.0180 | 0.0011 | 0.1048 | 0.0076 | allowed |
| 1.620 | V4 (I p 57% and Pd d 39%) | C1 (Pd d 36%, Ga s 32% and I p 27%) | 0.0046, 0.5696, 0.0580 | 0.0019 | 0.2422 | 0.0246 | allowed |
| 1.651 | V5 (I p 59% and Pd d 36%) | C1 (Pd d 36%, Ga s 32% and I p 27%) | 0.0320, 0.1096, 0.0061 | 0.0139 | 0.0475 | 0.0026 | weak |
| 1.712 | V6 (I p 68% and Pd d 31%) | C1 (Pd d 36%, Ga s 32% and I p 27%) | 0.0208, 0.2598, 0.0002 | 0.0093 | 0.1168 | 0.0001 | allowed |
| 1.715 | V3 (I p 56% and Pd d 39%) | C2 (Ga s 34%, Pd d 33% and I p 28%) | 0.0054, 0.0067, 0.0013 | 0.0024 | 0.0030 | 0.0006 | weak |
| 1.728 | V4 (I p 57% and Pd d 39%) | C2 (Ga s 34%, Pd d 33% and I p 28%) | 0.0415, 0.0228, 0.0050 | 0.0188 | 0.0103 | 0.0023 | weak |
| 1.758 | V5 (I p 59% and Pd d 36%) | C2 (Ga s 34%, Pd d 33% and I p 28%) | 0.0047, 0.2660, 0.0103 | 0.0022 | 0.1227 | 0.0048 | allowed |
| 1.784 | V7 (I p 53% and Pd d 44%) | C1 (Pd d 36%, Ga s 32% and I p 27%) | 0.0317, 0.0066, 0.0852 | 0.0149 | 0.0031 | 0.0399 | weak |

At Γ:

| ΔE (eV) | From | To | r² along x, y, z (Å²) | f along x | f along y | f along z | Kind |
| --- | --- | --- | --- | --- | --- | --- | --- |
| 1.397 | V1 (I p 74% and Pd d 25%) | C1 (Pd d 38%, I p 31% and Ga s 22%) | 0.0000, 0.4975, 0.0032 | 0.0000 | 0.1824 | 0.0012 | allowed |
| 1.485 | V2 (I p 72% and Pd d 26%) | C1 (Pd d 38%, I p 31% and Ga s 22%) | 0.0008, 0.0001, 0.0001 | 0.0003 | 0.0001 | 0.0000 | forbidden |
| 1.577 | V1 (I p 74% and Pd d 25%) | C2 (Ga s 35%, I p 32% and Pd d 30%) | 0.0002, 0.0000, 0.0000 | 0.0001 | 0.0000 | 0.0000 | forbidden |
| 1.596 | V1 (I p 74% and Pd d 25%) | C3 (Ga s 36%, I p 33% and Pd d 28%) | 0.0000, 0.0023, 0.0000 | 0.0000 | 0.0009 | 0.0000 | forbidden |
| 1.665 | V2 (I p 72% and Pd d 26%) | C2 (Ga s 35%, I p 32% and Pd d 30%) | 0.0000, 0.3837, 0.0000 | 0.0000 | 0.1676 | 0.0000 | allowed |
| 1.669 | V1 (I p 74% and Pd d 25%) | C4 (I p 34%, Pd d 33% and Ga s 30%) | 0.0003, 0.0000, 0.0000 | 0.0001 | 0.0000 | 0.0000 | forbidden |
| 1.681 | V3 (I p 57% and Pd d 40%) | C1 (Pd d 38%, I p 31% and Ga s 22%) | 0.0001, 0.0001, 2.5554 | 0.0000 | 0.0000 | 1.1275 | allowed |
| 1.683 | V2 (I p 72% and Pd d 26%) | C3 (Ga s 36%, I p 33% and Pd d 28%) | 0.0000, 0.0243, 0.0000 | 0.0000 | 0.0108 | 0.0000 | weak |
| 1.757 | V2 (I p 72% and Pd d 26%) | C4 (I p 34%, Pd d 33% and Ga s 30%) | 0.0000, 0.1214, 0.0000 | 0.0000 | 0.0560 | 0.0000 | allowed |
| 1.861 | V3 (I p 57% and Pd d 40%) | C2 (Ga s 35%, I p 32% and Pd d 30%) | 0.1945, 0.0000, 0.0285 | 0.0950 | 0.0000 | 0.0139 | allowed |
| 1.870 | V4 (I p 74% and Pd d 25%) | C1 (Pd d 38%, I p 31% and Ga s 22%) | 0.0000, 0.0160, 0.0000 | 0.0000 | 0.0078 | 0.0000 | weak |
| 1.880 | V3 (I p 57% and Pd d 40%) | C3 (Ga s 36%, I p 33% and Pd d 28%) | 0.0042, 0.0000, 0.0005 | 0.0021 | 0.0000 | 0.0003 | weak |

At (0.5, 0, 0.5):

| ΔE (eV) | From | To | r² along x, y, z (Å²) | f along x | f along y | f along z | Kind |
| --- | --- | --- | --- | --- | --- | --- | --- |
| 1.261 | V1 (I p 71% and Pd d 27%) | C1 (Pd d 37%, Ga s 31% and I p 27%) | 0.0000, 0.0379, 0.0000 | 0.0000 | 0.0126 | 0.0000 | weak |
| 1.270 | V2 (I p 71% and Pd d 27%) | C1 (Pd d 37%, Ga s 31% and I p 27%) | 0.0000, 0.0001, 0.0001 | 0.0000 | 0.0001 | 0.0000 | forbidden |
| 1.451 | V1 (I p 71% and Pd d 27%) | C2 (Ga s 35%, Pd d 33% and I p 28%) | 0.0000, 0.0014, 0.0001 | 0.0000 | 0.0005 | 0.0000 | forbidden |
| 1.461 | V2 (I p 71% and Pd d 27%) | C2 (Ga s 35%, Pd d 33% and I p 28%) | 0.0000, 0.0653, 0.0000 | 0.0000 | 0.0250 | 0.0000 | weak |
| 1.521 | V3 (I p 58% and Pd d 38%) | C1 (Pd d 37%, Ga s 31% and I p 27%) | 0.0000, 1.0144, 0.0005 | 0.0000 | 0.4050 | 0.0002 | allowed |
| 1.556 | V4 (I p 62% and Pd d 34%) | C1 (Pd d 37%, Ga s 31% and I p 27%) | 0.0001, 0.1503, 0.0000 | 0.0000 | 0.0614 | 0.0000 | allowed |
| 1.626 | V5 (I p 70% and Pd d 28%) | C1 (Pd d 37%, Ga s 31% and I p 27%) | 0.0033, 0.3632, 0.0102 | 0.0014 | 0.1550 | 0.0043 | allowed |
| 1.636 | V6+7 (I p 59% and Pd d 38%) | C1 (Pd d 37%, Ga s 31% and I p 27%) | 0.0279, 0.1998, 0.0367 | 0.0120 | 0.0858 | 0.0158 | allowed |
| 1.645 | V8 (I p 52% and Pd d 44%) | C1 (Pd d 37%, Ga s 31% and I p 27%) | 0.0113, 0.0103, 0.0467 | 0.0049 | 0.0044 | 0.0202 | weak |
| 1.712 | V3 (I p 58% and Pd d 38%) | C2 (Ga s 35%, Pd d 33% and I p 28%) | 0.0001, 0.0026, 0.0000 | 0.0000 | 0.0012 | 0.0000 | weak |
| 1.747 | V4 (I p 62% and Pd d 34%) | C2 (Ga s 35%, Pd d 33% and I p 28%) | 0.0001, 0.0876, 0.0002 | 0.0001 | 0.0402 | 0.0001 | weak |
| 1.817 | V5 (I p 70% and Pd d 28%) | C2 (Ga s 35%, Pd d 33% and I p 28%) | 0.0034, 0.0430, 0.0016 | 0.0016 | 0.0205 | 0.0008 | weak |

The lowest transition, at (0.5, 0, 0.5), goes from I p 71% and Pd d 27% to Pd d 37%, Ga s 31% and I p 27%. It is weak, with f = 0.013 along y. The lowest allowed one at the points listed lies 0.136 eV higher, at Γ.

#### The spectrum

These are rows of VASP's imaginary part, every 0.1 eV and then every 0.5, on the 5×4×3 mesh, from just under the gap, before any shift.

```
  frequency dependent IMAGINARY DIELECTRIC FUNCTION (independent particle, no local field effects) density-density
     E(ev)      X         Y         Z
    1.000000    0.000000    0.000000    0.000000
    1.100000    0.000002    0.000003    0.000004
    1.200000    0.000131    0.000272    0.000317
    1.300000    0.002121    0.006559    0.007883
    1.400000    0.039436    0.112920    0.155395
    1.500000    0.396368    0.793039    0.889134
    1.600000    1.560068    1.941425    1.394130
    1.700000    2.981688    4.500135    2.098609
    1.800000    3.826712   10.057383    2.993961
    1.900000    4.318482   14.729732    3.957492
    2.000000    4.839982   12.059094    4.095847
    2.100000    4.404035    7.548876    3.583533
    2.200000    3.677161    4.937346    3.561425
    2.300000    3.317797    4.329939    3.319075
    2.400000    3.860945    4.028988    2.967194
    2.500000    4.493687    3.711794    2.750490
    2.600000    4.434586    3.154091    3.283588
    2.700000    3.916626    2.505985    3.306246
    2.800000    3.132841    1.823078    2.353223
    2.900000    2.423673    1.634681    2.032746
    3.000000    2.523376    1.945865    2.305629
    3.100000    2.548863    2.265931    2.128115
    3.200000    2.532428    2.557157    1.927205
    3.300000    2.368318    3.183334    1.794981
    3.400000    2.010608    4.029218    1.704670
    3.500000    1.778711    2.770917    1.431019
    3.600000    1.992042    1.668823    1.571849
    3.700000    2.289440    1.598765    1.907077
    3.800000    2.197247    1.539336    2.532129
    3.900000    2.945387    1.595697    4.424431
    4.000000    4.370602    2.070214    7.175679
    4.100000    4.622104    2.568487    7.185890
    4.200000    4.109077    2.795061    4.843992
    4.300000    3.598145    3.246863    2.905059
    4.400000    3.148410    5.042834    2.098489
    4.500000    3.386092    5.887556    2.461904
    4.600000    4.464176    6.050596    3.527676
    4.700000    5.361816    5.717973    4.150828
    4.800000    5.706558    5.430829    4.847284
    4.900000    6.106842    5.619551    5.432920
    5.000000    6.123683    5.189729    5.984773
    5.100000    6.375292    5.004098    6.115641
    5.200000    6.242560    5.434627    5.914396
    5.300000    6.599278    5.957668    6.348753
    5.400000    7.109068    5.561574    6.432643
    5.500000    7.213062    4.736068    5.673183
    5.600000    6.899095    4.211076    4.832221
    5.700000    6.052952    4.440528    4.646134
    5.800000    5.554652    4.283717    4.584348
    5.900000    5.825515    3.914690    4.668891
    6.000000    6.058584    3.634150    4.542660
    6.100000    5.148159    3.430023    4.321661
    6.200000    5.083457    3.479922    4.581775
    6.300000    5.239742    3.986172    5.004140
    6.400000    4.914291    4.211730    5.427985
    6.500000    5.024811    4.155175    5.344204
    6.600000    5.479128    4.679470    5.861564
    6.700000    5.730849    5.932600    5.962951
    6.800000    6.098367    6.486547    6.007500
    6.900000    6.567188    6.505557    6.203411
    7.000000    6.819750    6.724073    6.580765
    7.100000    7.347291    6.431518    7.125668
    7.200000    8.034624    6.092198    7.197579
    7.300000    7.907399    6.551563    7.231800
    7.400000    7.667977    6.989774    7.384001
    7.500000    7.635527    7.251963    7.330589
    7.600000    7.588806    7.846816    7.225043
    7.700000    7.277360    7.700151    7.520301
    7.800000    7.014999    6.987426    7.480284
    7.900000    6.644401    6.818410    6.996855
    8.000000    6.310127    6.339191    6.498654
    8.100000    5.796416    5.600866    6.183471
    8.200000    5.427518    5.661266    5.930939
    8.300000    5.262113    5.850108    5.449397
    8.400000    4.948889    5.750620    5.043192
    8.500000    4.698453    5.543297    4.850516
    8.600000    4.605985    5.501599    4.673167
    8.700000    4.461024    5.656199    4.517303
    8.800000    4.204393    5.483826    4.274566
    8.900000    4.008336    4.982446    4.151630
    9.000000    3.867269    4.665270    4.101741
    9.100000    3.741737    4.568160    4.022398
    9.200000    3.466282    4.237557    4.071361
    9.300000    3.303665    3.976013    3.932241
    9.400000    3.253809    3.887356    3.526484
    9.500000    3.333510    3.846281    3.407864
    9.600000    3.360776    3.510049    3.501448
    9.700000    3.254178    3.205049    3.328919
    9.800000    3.162085    3.221736    3.246222
    9.900000    3.118898    3.101309    3.288111
   10.000000    3.048186    2.899801    3.319832
   10.100000    2.843522    2.854554    3.171607
   10.200000    2.584408    2.841512    2.864670
   10.300000    2.457169    2.722162    2.692781
   10.400000    2.436856    2.544721    2.619683
   10.500000    2.378391    2.411634    2.645688
   10.600000    2.357132    2.420703    2.714924
   10.700000    2.317588    2.401101    2.561105
   10.800000    2.209443    2.273137    2.431569
   10.900000    2.157709    2.173439    2.366398
   11.000000    2.116448    2.047953    2.231917
   11.100000    2.088718    1.902236    2.107205
   11.200000    2.011598    1.842159    2.046947
   11.500000    1.791979    1.783772    2.095340
   12.000000    1.632579    1.518891    1.617837
   12.500000    1.446008    1.453831    1.452577
   13.000000    1.240168    1.274651    1.269898
   13.500000    1.048661    1.047706    1.067609
   14.000000    0.995095    1.016148    1.011247
   14.500000    0.873175    0.885268    0.861589
   15.000000    0.781396    0.778657    0.750155
   15.500000    0.683982    0.705395    0.713794
   16.000000    0.629559    0.627815    0.661849
   16.500000    0.565304    0.559367    0.585912
   17.000000    0.485585    0.531352    0.520842
   17.500000    0.444285    0.472611    0.458801
   18.000000    0.409454    0.449388    0.407664
   18.500000    0.401875    0.432222    0.389781
   19.000000    0.382450    0.381689    0.382146
   19.500000    0.378142    0.354357    0.361740
   20.000000    0.314563    0.334052    0.319324
   20.500000    0.292857    0.301112    0.294043
   21.000000    0.275312    0.278718    0.280896
   21.500000    0.242952    0.249517    0.249225
   22.000000    0.229794    0.229317    0.231410
   22.500000    0.218392    0.220607    0.209141
   23.000000    0.191847    0.197960    0.190388
   23.500000    0.172105    0.178999    0.165322
```

Every transition under 30 eV was moved up by the 0.438 eV that brings the gap to HSE06's, with its dipole kept, and ε₁ was found again. That takes the mean static permittivity from 6.77 to 6.20, with principal values from 5.83 to 6.66.

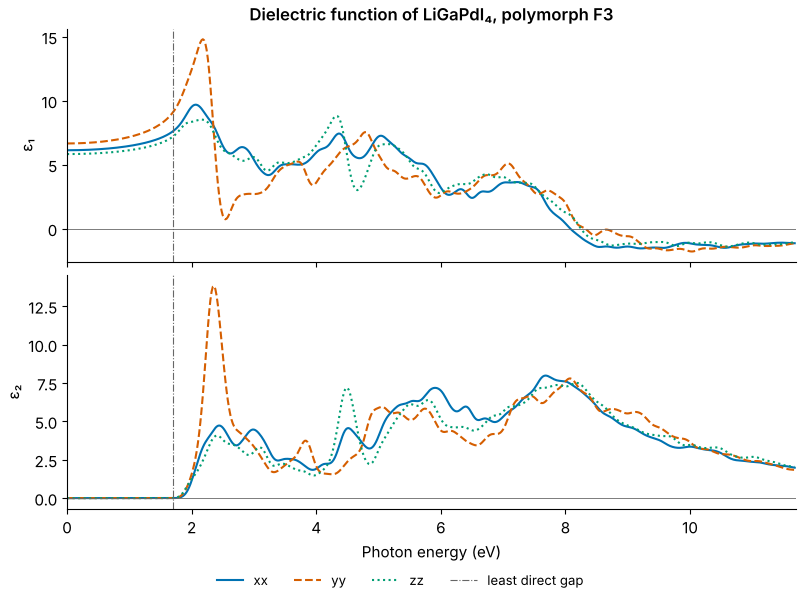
The real (top) and imaginary (bottom) diagonal parts of the dielectric tensor from independent transitions in r²SCAN+rVV10, moved up by 0.44 eV to HSE06's gap, smoothed by 0.05 eV.

The table gives the tensor that results, in the axes above, each value as a mean over 0.02 eV. The complex index is n + ik = √ε, the absorption coefficient is α = 4πk/λ, and the reflectance face on is |(√ε − 1)/(√ε + 1)|². In the table n, k and α are those of the mean of the tensor's diagonal, and R is the mean over its three principal polarisations.

| Energy (eV) | ε₁ xx | ε₁ yy | ε₁ zz | ε₁ xy | ε₁ xz | ε₁ yz | ε₂ xx | ε₂ yy | ε₂ zz | ε₂ xy | ε₂ xz | ε₂ yz | n | k | α (1/µm) | R (%) |
| --- | --- | --- | --- | --- | --- | --- | --- | --- | --- | --- | --- | --- | --- | --- | --- | --- |
| 0.0 | 6.13 | 6.66 | 5.83 | 0.00 | 0.00 | -0.01 | 0.00 | 0.00 | 0.00 | 0.00 | 0.00 | 0.00 | 2.491 | 0.000 | 0.00 | 18.2 |
| 0.5 | 6.20 | 6.77 | 5.89 | 0.00 | 0.00 | -0.01 | 0.00 | 0.00 | 0.00 | 0.00 | 0.00 | 0.00 | 2.508 | 0.000 | 0.00 | 18.5 |
| 0.7 | 6.28 | 6.88 | 5.96 | 0.00 | 0.00 | -0.01 | 0.00 | 0.00 | 0.00 | 0.00 | 0.00 | 0.00 | 2.525 | 0.000 | 0.00 | 18.7 |
| 0.8 | 6.33 | 6.96 | 6.01 | 0.00 | 0.00 | -0.01 | 0.00 | 0.00 | 0.00 | 0.00 | 0.00 | 0.00 | 2.536 | 0.000 | 0.00 | 18.8 |
| 0.9 | 6.39 | 7.05 | 6.06 | 0.00 | 0.00 | -0.01 | 0.00 | 0.00 | 0.00 | 0.00 | 0.00 | 0.00 | 2.550 | 0.000 | 0.00 | 19.0 |
| 1.0 | 6.46 | 7.16 | 6.13 | 0.00 | 0.00 | -0.01 | 0.00 | 0.00 | 0.00 | 0.00 | 0.00 | 0.00 | 2.566 | 0.000 | 0.00 | 19.3 |
| 1.1 | 6.54 | 7.29 | 6.20 | 0.00 | 0.00 | -0.01 | 0.00 | 0.00 | 0.00 | 0.00 | 0.00 | 0.00 | 2.584 | 0.000 | 0.00 | 19.5 |
| 1.2 | 6.64 | 7.45 | 6.29 | 0.00 | 0.00 | -0.01 | 0.00 | 0.00 | 0.00 | 0.00 | 0.00 | 0.00 | 2.606 | 0.000 | 0.00 | 19.8 |
| 1.3 | 6.76 | 7.64 | 6.39 | 0.00 | 0.00 | -0.02 | 0.00 | 0.00 | 0.00 | 0.00 | 0.00 | 0.00 | 2.633 | 0.000 | 0.00 | 20.2 |
| 1.4 | 6.90 | 7.87 | 6.52 | 0.00 | 0.00 | -0.02 | 0.00 | 0.00 | 0.00 | 0.00 | 0.00 | 0.00 | 2.664 | 0.000 | 0.00 | 20.6 |
| 1.5 | 7.08 | 8.16 | 6.68 | 0.00 | 0.00 | -0.02 | 0.00 | 0.00 | 0.00 | 0.00 | 0.00 | 0.00 | 2.703 | 0.000 | 0.00 | 21.1 |
| 1.6 | 7.30 | 8.54 | 6.88 | 0.00 | 0.00 | -0.02 | 0.00 | 0.00 | 0.00 | 0.00 | 0.00 | 0.00 | 2.752 | 0.000 | 0.00 | 21.7 |
| 1.7 | 7.59 | 9.06 | 7.17 | 0.00 | 0.00 | -0.03 | 0.00 | 0.00 | 0.00 | 0.00 | 0.00 | 0.00 | 2.818 | 0.000 | 0.01 | 22.6 |
| 1.8 | 8.03 | 9.85 | 7.64 | 0.00 | 0.00 | -0.04 | 0.01 | 0.04 | 0.06 | 0.00 | 0.00 | -0.01 | 2.917 | 0.006 | 0.12 | 23.9 |
| 1.9 | 8.77 | 11.08 | 8.27 | 0.00 | 0.01 | -0.05 | 0.20 | 0.44 | 0.57 | 0.00 | 0.00 | -0.05 | 3.063 | 0.066 | 1.27 | 25.7 |
| 2.0 | 9.62 | 12.37 | 8.31 | 0.00 | 0.01 | 0.02 | 1.07 | 1.49 | 1.27 | 0.00 | 0.00 | -0.04 | 3.185 | 0.200 | 4.06 | 27.2 |
| 2.1 | 9.73 | 14.06 | 8.51 | 0.00 | 0.00 | -0.08 | 2.46 | 3.27 | 1.78 | -0.02 | 0.00 | 0.04 | 3.303 | 0.379 | 8.06 | 28.8 |
| 2.2 | 9.10 | 15.32 | 8.54 | 0.02 | 0.03 | -0.10 | 3.58 | 7.48 | 2.57 | 0.00 | -0.03 | -0.22 | 3.382 | 0.672 | 14.98 | 30.3 |
| 2.3 | 8.43 | 11.79 | 8.15 | 0.00 | 0.07 | 0.21 | 4.08 | 13.71 | 3.65 | 0.00 | 0.04 | -0.10 | 3.264 | 1.095 | 25.52 | 31.7 |
| 2.4 | 7.62 | 4.08 | 6.98 | 0.02 | 0.00 | 0.06 | 4.76 | 13.74 | 4.19 | 0.00 | 0.12 | 0.07 | 2.830 | 1.336 | 32.50 | 31.7 |
| 2.5 | 6.38 | 0.50 | 6.06 | 0.02 | -0.11 | 0.02 | 4.67 | 9.24 | 3.79 | 0.01 | 0.03 | 0.04 | 2.411 | 1.224 | 31.00 | 29.1 |
| 2.6 | 5.78 | 1.01 | 5.94 | 0.01 | -0.03 | -0.01 | 3.93 | 5.52 | 3.50 | 0.02 | -0.05 | 0.01 | 2.269 | 0.951 | 25.06 | 24.4 |
| 2.7 | 6.05 | 2.33 | 5.56 | 0.00 | 0.01 | 0.03 | 3.31 | 4.45 | 3.46 | 0.01 | -0.02 | 0.02 | 2.304 | 0.812 | 22.22 | 21.6 |
| 2.8 | 6.45 | 2.65 | 5.28 | -0.02 | 0.03 | -0.04 | 3.66 | 4.21 | 3.14 | 0.03 | 0.01 | 0.02 | 2.327 | 0.788 | 22.37 | 21.3 |
| 2.9 | 6.22 | 2.75 | 5.37 | -0.01 | -0.01 | 0.01 | 4.24 | 3.79 | 2.72 | -0.01 | 0.05 | -0.03 | 2.319 | 0.773 | 22.71 | 20.7 |
| 3.0 | 5.35 | 2.68 | 5.71 | 0.00 | -0.08 | 0.01 | 4.57 | 3.38 | 3.00 | 0.00 | 0.04 | 0.03 | 2.285 | 0.798 | 24.28 | 20.4 |
| 3.1 | 4.60 | 2.76 | 5.11 | 0.00 | -0.10 | -0.05 | 4.14 | 2.76 | 3.45 | 0.01 | -0.06 | 0.01 | 2.187 | 0.789 | 24.79 | 18.8 |
| 3.2 | 4.14 | 3.04 | 4.37 | 0.00 | 0.01 | -0.03 | 3.49 | 2.10 | 2.78 | 0.01 | -0.11 | -0.03 | 2.075 | 0.673 | 21.82 | 16.1 |
| 3.3 | 4.27 | 3.83 | 4.84 | -0.02 | 0.08 | -0.02 | 2.60 | 1.61 | 1.99 | 0.02 | -0.04 | -0.03 | 2.133 | 0.484 | 16.19 | 15.1 |
| 3.4 | 4.92 | 4.56 | 5.26 | -0.02 | 0.04 | 0.00 | 2.40 | 1.81 | 2.24 | -0.02 | 0.05 | -0.05 | 2.267 | 0.475 | 16.36 | 16.8 |
| 3.5 | 5.03 | 4.91 | 5.10 | 0.00 | -0.06 | 0.03 | 2.59 | 2.15 | 2.23 | 0.00 | 0.01 | -0.02 | 2.296 | 0.506 | 17.95 | 17.4 |
| 3.6 | 5.05 | 5.05 | 5.13 | 0.00 | 0.00 | 0.02 | 2.54 | 2.47 | 2.03 | 0.00 | -0.09 | -0.01 | 2.310 | 0.508 | 18.53 | 17.6 |
| 3.7 | 4.98 | 5.32 | 5.37 | 0.00 | 0.07 | 0.00 | 2.46 | 2.81 | 1.79 | 0.00 | -0.03 | -0.01 | 2.340 | 0.503 | 18.85 | 18.0 |
| 3.8 | 5.04 | 4.91 | 5.58 | -0.01 | 0.06 | 0.03 | 2.15 | 3.89 | 1.79 | 0.01 | 0.01 | -0.03 | 2.342 | 0.557 | 21.47 | 18.7 |
| 3.9 | 5.38 | 3.33 | 5.83 | -0.01 | 0.04 | 0.03 | 1.83 | 3.42 | 1.51 | -0.01 | 0.03 | 0.02 | 2.258 | 0.499 | 19.74 | 17.8 |
| 4.0 | 5.99 | 3.52 | 6.53 | 0.00 | 0.03 | -0.01 | 1.86 | 1.92 | 1.46 | -0.01 | 0.05 | 0.00 | 2.342 | 0.373 | 15.12 | 17.2 |
| 4.1 | 6.27 | 4.40 | 7.17 | 0.01 | 0.00 | 0.01 | 2.25 | 1.58 | 1.79 | 0.00 | 0.05 | 0.01 | 2.468 | 0.380 | 15.78 | 18.7 |
| 4.2 | 6.44 | 4.88 | 7.93 | -0.01 | -0.02 | -0.02 | 2.19 | 1.58 | 2.21 | 0.01 | 0.02 | 0.00 | 2.562 | 0.389 | 16.56 | 20.0 |
| 4.3 | 7.28 | 5.46 | 8.92 | 0.00 | 0.01 | 0.02 | 2.52 | 1.53 | 3.55 | 0.00 | 0.02 | -0.02 | 2.727 | 0.464 | 20.24 | 22.3 |
| 4.4 | 7.55 | 6.11 | 8.57 | -0.01 | -0.01 | 0.01 | 3.85 | 1.87 | 6.20 | 0.00 | 0.02 | 0.01 | 2.812 | 0.706 | 31.50 | 24.9 |
| 4.5 | 6.42 | 6.42 | 5.48 | 0.00 | 0.02 | 0.00 | 4.73 | 2.40 | 7.61 | -0.02 | 0.02 | 0.00 | 2.641 | 0.930 | 42.43 | 25.7 |
| 4.6 | 5.63 | 6.55 | 3.04 | 0.01 | 0.00 | 0.00 | 4.28 | 2.74 | 5.79 | 0.00 | 0.07 | 0.02 | 2.419 | 0.882 | 41.14 | 23.7 |
| 4.7 | 5.44 | 7.10 | 2.99 | 0.01 | -0.08 | -0.02 | 3.82 | 2.97 | 3.52 | 0.00 | 0.06 | -0.01 | 2.387 | 0.720 | 34.29 | 20.9 |
| 4.8 | 5.74 | 7.78 | 4.16 | 0.00 | -0.09 | 0.01 | 3.26 | 4.31 | 2.29 | 0.01 | 0.01 | -0.02 | 2.515 | 0.654 | 31.80 | 20.9 |
| 4.9 | 6.57 | 6.68 | 5.68 | 0.00 | -0.10 | 0.01 | 3.21 | 5.79 | 2.15 | -0.01 | -0.06 | 0.00 | 2.611 | 0.711 | 35.33 | 22.9 |
| 5.0 | 7.32 | 5.80 | 6.58 | -0.01 | 0.01 | 0.02 | 3.99 | 5.84 | 3.17 | 0.00 | -0.08 | 0.01 | 2.687 | 0.807 | 40.88 | 24.8 |
| 5.1 | 7.17 | 4.87 | 6.59 | 0.01 | -0.02 | -0.02 | 5.09 | 5.99 | 3.93 | -0.01 | 0.01 | 0.03 | 2.663 | 0.939 | 48.54 | 25.8 |
| 5.2 | 6.67 | 4.58 | 6.63 | 0.00 | -0.05 | -0.03 | 5.57 | 5.42 | 4.58 | 0.00 | -0.08 | -0.03 | 2.633 | 0.986 | 51.96 | 25.9 |
| 5.3 | 6.27 | 4.40 | 6.34 | 0.00 | 0.05 | 0.02 | 6.02 | 5.64 | 5.24 | -0.01 | -0.14 | -0.02 | 2.614 | 1.078 | 57.92 | 26.6 |
| 5.4 | 5.73 | 3.87 | 5.98 | 0.02 | 0.24 | 0.01 | 6.11 | 5.39 | 5.76 | -0.01 | 0.01 | 0.02 | 2.544 | 1.131 | 61.88 | 26.6 |
| 5.5 | 5.53 | 3.95 | 5.25 | 0.01 | 0.04 | -0.02 | 6.30 | 5.02 | 6.20 | 0.01 | 0.27 | 0.00 | 2.505 | 1.166 | 65.01 | 26.5 |
| 5.6 | 5.05 | 4.18 | 4.68 | 0.00 | -0.22 | 0.00 | 6.31 | 5.21 | 5.96 | 0.00 | 0.10 | 0.00 | 2.458 | 1.186 | 67.29 | 26.4 |
| 5.7 | 5.13 | 3.86 | 4.61 | 0.01 | -0.16 | -0.02 | 6.38 | 5.84 | 6.13 | 0.00 | -0.15 | 0.01 | 2.465 | 1.241 | 71.72 | 27.2 |
| 5.8 | 4.81 | 2.88 | 3.87 | 0.01 | 0.10 | -0.02 | 6.99 | 5.78 | 6.50 | 0.00 | -0.16 | -0.01 | 2.381 | 1.348 | 79.26 | 28.2 |
| 5.9 | 4.00 | 2.34 | 2.91 | 0.01 | 0.12 | -0.02 | 7.22 | 5.06 | 6.02 | 0.01 | 0.07 | -0.02 | 2.228 | 1.370 | 81.92 | 27.4 |
| 6.0 | 3.18 | 2.58 | 2.73 | -0.01 | -0.05 | -0.01 | 7.08 | 4.29 | 5.09 | 0.01 | 0.09 | -0.04 | 2.121 | 1.293 | 78.62 | 25.3 |
| 6.1 | 2.57 | 3.00 | 3.14 | 0.00 | -0.09 | 0.03 | 6.35 | 4.35 | 4.66 | 0.00 | 0.00 | -0.03 | 2.096 | 1.221 | 75.51 | 24.2 |
| 6.2 | 2.73 | 2.79 | 3.35 | 0.00 | -0.06 | 0.02 | 5.68 | 4.39 | 4.60 | 0.01 | -0.08 | 0.01 | 2.082 | 1.174 | 73.78 | 23.4 |
| 6.3 | 3.17 | 2.70 | 3.52 | 0.00 | 0.04 | -0.01 | 5.64 | 4.06 | 4.63 | 0.01 | -0.11 | 0.01 | 2.102 | 1.136 | 72.52 | 22.9 |
| 6.4 | 2.87 | 2.89 | 3.45 | 0.00 | 0.10 | -0.01 | 6.12 | 3.72 | 4.63 | 0.01 | 0.02 | -0.02 | 2.096 | 1.150 | 74.63 | 23.0 |
| 6.5 | 2.23 | 3.18 | 3.59 | -0.01 | 0.01 | 0.01 | 5.49 | 3.51 | 4.37 | 0.01 | 0.07 | -0.01 | 2.045 | 1.090 | 71.78 | 22.0 |
| 6.6 | 2.80 | 3.70 | 4.03 | -0.01 | -0.07 | 0.00 | 4.97 | 3.39 | 4.46 | -0.01 | 0.04 | 0.00 | 2.126 | 1.004 | 67.19 | 21.3 |
| 6.7 | 2.93 | 4.20 | 4.26 | 0.01 | -0.08 | -0.01 | 5.27 | 3.79 | 4.81 | -0.01 | -0.04 | -0.02 | 2.212 | 1.045 | 70.97 | 22.7 |
| 6.8 | 2.85 | 4.16 | 4.20 | 0.00 | -0.03 | 0.01 | 5.01 | 4.21 | 5.33 | 0.02 | -0.12 | -0.03 | 2.221 | 1.092 | 75.28 | 23.4 |
| 6.9 | 3.31 | 4.24 | 3.92 | -0.02 | 0.11 | 0.02 | 4.92 | 4.14 | 5.36 | -0.01 | -0.06 | -0.02 | 2.232 | 1.077 | 75.30 | 23.2 |
| 7.0 | 3.64 | 4.87 | 4.13 | 0.01 | 0.02 | 0.01 | 5.30 | 4.37 | 5.62 | -0.02 | 0.08 | 0.01 | 2.326 | 1.095 | 77.71 | 24.3 |
| 7.1 | 3.59 | 5.22 | 3.74 | 0.01 | -0.06 | -0.02 | 5.69 | 5.46 | 6.02 | 0.01 | -0.04 | -0.02 | 2.374 | 1.206 | 86.75 | 26.2 |
| 7.2 | 3.66 | 4.47 | 3.60 | 0.00 | 0.01 | 0.04 | 5.90 | 6.42 | 5.94 | 0.01 | -0.06 | -0.07 | 2.361 | 1.289 | 94.10 | 27.1 |
| 7.3 | 3.58 | 3.78 | 3.57 | -0.02 | 0.01 | 0.07 | 6.42 | 6.48 | 6.14 | 0.00 | -0.06 | 0.02 | 2.341 | 1.355 | 100.28 | 28.0 |
| 7.4 | 3.33 | 3.44 | 3.60 | 0.00 | 0.09 | 0.02 | 6.73 | 6.63 | 6.37 | -0.02 | -0.12 | 0.01 | 2.333 | 1.409 | 105.68 | 28.7 |
| 7.5 | 3.25 | 2.76 | 3.39 | 0.02 | 0.21 | 0.03 | 7.06 | 6.65 | 6.97 | 0.02 | 0.04 | 0.04 | 2.314 | 1.490 | 113.25 | 29.9 |
| 7.6 | 2.82 | 2.69 | 2.75 | -0.02 | -0.02 | -0.02 | 7.85 | 6.10 | 7.20 | 0.01 | 0.16 | 0.03 | 2.272 | 1.552 | 119.52 | 30.6 |
| 7.7 | 1.81 | 3.05 | 2.40 | -0.02 | -0.01 | -0.02 | 8.03 | 6.34 | 7.18 | -0.02 | -0.04 | -0.02 | 2.236 | 1.606 | 125.32 | 31.5 |
| 7.8 | 1.21 | 2.83 | 2.06 | 0.03 | 0.09 | 0.02 | 7.75 | 6.87 | 7.34 | -0.01 | 0.06 | 0.00 | 2.195 | 1.668 | 131.86 | 32.5 |
| 7.9 | 0.88 | 2.47 | 1.57 | 0.00 | 0.00 | -0.03 | 7.62 | 7.12 | 7.39 | 0.04 | 0.13 | 0.01 | 2.144 | 1.720 | 137.72 | 33.3 |
| 8.0 | 0.42 | 2.12 | 1.25 | -0.03 | -0.11 | 0.02 | 7.63 | 7.62 | 7.22 | -0.01 | 0.08 | -0.07 | 2.105 | 1.780 | 144.31 | 34.4 |
| 8.1 | -0.13 | 1.00 | 1.04 | 0.02 | -0.12 | 0.10 | 7.40 | 7.89 | 7.40 | -0.01 | -0.07 | 0.04 | 2.028 | 1.864 | 153.04 | 36.0 |
| 8.2 | -0.50 | 0.23 | 0.35 | 0.00 | 0.01 | -0.03 | 7.12 | 7.22 | 7.57 | 0.03 | -0.10 | 0.09 | 1.914 | 1.907 | 158.53 | 36.9 |
| 8.3 | -0.90 | 0.11 | -0.37 | -0.02 | 0.06 | -0.07 | 6.80 | 6.83 | 7.20 | 0.00 | -0.04 | -0.03 | 1.812 | 1.916 | 161.18 | 37.5 |
| 8.4 | -1.16 | -0.39 | -0.75 | 0.00 | 0.08 | 0.03 | 6.44 | 6.63 | 6.69 | -0.01 | 0.01 | -0.05 | 1.712 | 1.923 | 163.73 | 38.1 |
| 8.5 | -1.44 | -0.56 | -0.87 | 0.01 | 0.01 | 0.04 | 6.00 | 5.81 | 6.27 | 0.01 | 0.05 | 0.01 | 1.604 | 1.879 | 161.85 | 37.8 |
| 8.6 | -1.41 | -0.08 | -1.06 | -0.01 | 0.03 | 0.02 | 5.51 | 5.56 | 6.05 | 0.02 | 0.03 | 0.02 | 1.569 | 1.819 | 158.59 | 36.8 |
| 8.7 | -1.39 | -0.08 | -1.32 | -0.03 | -0.03 | 0.02 | 5.35 | 5.82 | 5.64 | 0.00 | 0.07 | 0.02 | 1.541 | 1.818 | 160.31 | 37.1 |
| 8.8 | -1.51 | -0.36 | -1.32 | -0.01 | -0.04 | 0.00 | 5.07 | 5.80 | 5.16 | -0.01 | 0.00 | 0.03 | 1.481 | 1.804 | 160.92 | 37.3 |
| 8.9 | -1.46 | -0.58 | -1.21 | 0.00 | -0.03 | -0.01 | 4.76 | 5.64 | 4.92 | -0.01 | 0.00 | 0.03 | 1.438 | 1.775 | 160.11 | 37.0 |
| 9.0 | -1.37 | -0.57 | -1.17 | -0.01 | -0.01 | -0.02 | 4.64 | 5.46 | 4.72 | -0.01 | -0.02 | 0.01 | 1.417 | 1.744 | 159.09 | 36.4 |
| 9.1 | -1.47 | -0.72 | -1.18 | 0.00 | 0.02 | -0.01 | 4.55 | 5.64 | 4.61 | -0.02 | -0.02 | 0.00 | 1.403 | 1.758 | 162.14 | 37.0 |
| 9.2 | -1.56 | -1.16 | -1.20 | 0.02 | 0.05 | -0.03 | 4.30 | 5.57 | 4.35 | -0.01 | 0.03 | 0.00 | 1.343 | 1.764 | 164.49 | 37.7 |
| 9.3 | -1.51 | -1.56 | -1.11 | 0.00 | -0.03 | -0.01 | 4.06 | 5.20 | 4.19 | 0.01 | 0.07 | -0.04 | 1.285 | 1.745 | 164.48 | 37.8 |
| 9.4 | -1.48 | -1.55 | -1.04 | -0.01 | -0.07 | 0.04 | 3.92 | 4.73 | 4.12 | 0.00 | 0.00 | -0.01 | 1.247 | 1.706 | 162.56 | 37.3 |
| 9.5 | -1.48 | -1.54 | -1.06 | 0.00 | -0.04 | 0.02 | 3.81 | 4.63 | 4.05 | 0.00 | -0.04 | 0.02 | 1.229 | 1.694 | 163.10 | 37.3 |
| 9.6 | -1.53 | -1.71 | -1.03 | 0.00 | 0.00 | 0.00 | 3.56 | 4.37 | 4.04 | 0.00 | -0.06 | 0.02 | 1.186 | 1.682 | 163.65 | 37.7 |
| 9.7 | -1.38 | -1.67 | -1.25 | 0.00 | 0.06 | 0.01 | 3.35 | 4.05 | 4.03 | -0.01 | -0.02 | 0.00 | 1.148 | 1.659 | 163.10 | 37.7 |
| 9.8 | -1.22 | -1.57 | -1.41 | 0.02 | 0.02 | 0.00 | 3.26 | 3.90 | 3.68 | 0.00 | 0.02 | 0.03 | 1.113 | 1.623 | 161.24 | 37.3 |
| 9.9 | -1.09 | -1.60 | -1.18 | -0.01 | 0.00 | -0.02 | 3.29 | 3.89 | 3.40 | 0.01 | 0.01 | 0.01 | 1.110 | 1.588 | 159.37 | 36.3 |
| 10.0 | -1.15 | -1.81 | -1.07 | 0.00 | -0.01 | -0.02 | 3.38 | 3.67 | 3.49 | -0.01 | 0.01 | -0.01 | 1.100 | 1.597 | 161.90 | 36.7 |
| 10.1 | -1.25 | -1.73 | -1.19 | 0.00 | -0.01 | 0.01 | 3.28 | 3.27 | 3.40 | 0.00 | -0.03 | -0.02 | 1.051 | 1.579 | 161.66 | 37.3 |
| 10.2 | -1.27 | -1.51 | -1.11 | 0.01 | 0.03 | 0.02 | 3.19 | 3.20 | 3.25 | 0.00 | -0.03 | 0.01 | 1.041 | 1.543 | 159.49 | 36.4 |
| 10.3 | -1.27 | -1.57 | -1.04 | 0.00 | 0.07 | -0.01 | 3.13 | 3.18 | 3.27 | 0.01 | 0.00 | 0.02 | 1.037 | 1.539 | 160.68 | 36.4 |
| 10.4 | -1.36 | -1.56 | -1.12 | 0.00 | 0.04 | -0.01 | 3.09 | 2.96 | 3.32 | -0.01 | 0.09 | -0.02 | 1.014 | 1.540 | 162.33 | 37.0 |
| 10.5 | -1.49 | -1.43 | -1.32 | 0.01 | -0.06 | 0.03 | 2.94 | 2.86 | 3.26 | 0.01 | 0.05 | -0.02 | 0.980 | 1.541 | 163.99 | 37.8 |
| 10.6 | -1.50 | -1.41 | -1.44 | -0.01 | -0.04 | 0.03 | 2.67 | 2.86 | 2.98 | 0.01 | -0.01 | 0.04 | 0.931 | 1.522 | 163.54 | 38.4 |
| 10.7 | -1.36 | -1.47 | -1.33 | -0.01 | -0.02 | -0.02 | 2.48 | 2.78 | 2.74 | 0.00 | -0.02 | 0.03 | 0.900 | 1.482 | 160.73 | 38.0 |
| 10.8 | -1.24 | -1.50 | -1.21 | -0.01 | 0.01 | 0.00 | 2.45 | 2.62 | 2.65 | -0.01 | 0.00 | 0.01 | 0.887 | 1.450 | 158.72 | 37.3 |
| 10.9 | -1.21 | -1.42 | -1.09 | 0.01 | -0.02 | -0.02 | 2.41 | 2.45 | 2.62 | -0.02 | 0.02 | 0.02 | 0.878 | 1.419 | 156.76 | 36.7 |
| 11.0 | -1.16 | -1.30 | -1.09 | 0.02 | -0.03 | -0.02 | 2.36 | 2.40 | 2.71 | 0.01 | -0.01 | -0.01 | 0.887 | 1.404 | 156.50 | 36.0 |
| 11.1 | -1.16 | -1.31 | -1.24 | -0.01 | -0.01 | 0.00 | 2.34 | 2.43 | 2.63 | 0.01 | -0.03 | 0.00 | 0.873 | 1.414 | 159.11 | 36.6 |
| 11.2 | -1.19 | -1.37 | -1.24 | -0.01 | 0.02 | 0.00 | 2.25 | 2.32 | 2.47 | 0.00 | -0.01 | 0.00 | 0.836 | 1.402 | 159.15 | 37.3 |
| 11.3 | -1.14 | -1.35 | -1.21 | 0.00 | 0.00 | 0.00 | 2.17 | 2.21 | 2.39 | 0.00 | 0.01 | 0.00 | 0.818 | 1.379 | 157.89 | 37.2 |
| 11.4 | -1.10 | -1.35 | -1.24 | 0.00 | -0.01 | 0.00 | 2.13 | 2.10 | 2.30 | 0.00 | -0.01 | 0.02 | 0.797 | 1.365 | 157.75 | 37.4 |
| 11.5 | -1.09 | -1.30 | -1.19 | -0.01 | 0.00 | -0.02 | 2.10 | 1.96 | 2.15 | 0.00 | 0.00 | 0.00 | 0.772 | 1.339 | 156.09 | 37.4 |
| 11.6 | -1.13 | -1.20 | -1.11 | 0.00 | 0.01 | 0.00 | 2.05 | 1.86 | 2.07 | -0.01 | 0.01 | -0.02 | 0.759 | 1.312 | 154.23 | 37.0 |
| 12.0 | -0.99 | -1.08 | -1.06 | 0.01 | 0.01 | -0.01 | 1.76 | 1.71 | 2.06 | 0.00 | -0.02 | 0.01 | 0.734 | 1.258 | 152.97 | 36.1 |
| 12.5 | -0.85 | -0.84 | -0.87 | 0.00 | 0.01 | 0.00 | 1.58 | 1.48 | 1.62 | -0.01 | -0.02 | 0.01 | 0.682 | 1.147 | 145.37 | 34.2 |
| 13.0 | -0.80 | -0.76 | -0.93 | 0.01 | 0.03 | 0.01 | 1.43 | 1.40 | 1.38 | 0.00 | 0.02 | 0.00 | 0.634 | 1.109 | 146.19 | 35.0 |
| 13.5 | -0.76 | -0.69 | -0.78 | 0.01 | -0.01 | 0.00 | 1.20 | 1.25 | 1.23 | 0.00 | -0.01 | 0.00 | 0.588 | 1.044 | 142.83 | 34.9 |
| 14.0 | -0.56 | -0.56 | -0.60 | 0.00 | 0.00 | 0.00 | 1.03 | 1.03 | 1.03 | 0.00 | 0.00 | 0.00 | 0.550 | 0.937 | 133.01 | 32.9 |
| 14.5 | -0.52 | -0.50 | -0.56 | 0.00 | 0.02 | 0.00 | 0.97 | 0.99 | 0.98 | 0.00 | 0.00 | 0.00 | 0.541 | 0.905 | 132.99 | 32.2 |
| 15.0 | -0.42 | -0.41 | -0.44 | -0.01 | 0.00 | 0.00 | 0.87 | 0.88 | 0.86 | 0.00 | -0.02 | 0.00 | 0.522 | 0.833 | 126.65 | 30.6 |
| 15.5 | -0.36 | -0.31 | -0.35 | 0.00 | 0.01 | 0.00 | 0.77 | 0.78 | 0.74 | 0.00 | -0.01 | 0.00 | 0.498 | 0.768 | 120.69 | 29.8 |
| 16.0 | -0.26 | -0.26 | -0.27 | 0.00 | 0.00 | 0.00 | 0.68 | 0.70 | 0.70 | 0.00 | 0.00 | 0.00 | 0.490 | 0.710 | 115.07 | 28.0 |
| 16.5 | -0.20 | -0.21 | -0.22 | 0.00 | 0.01 | 0.00 | 0.63 | 0.62 | 0.66 | 0.00 | 0.00 | 0.00 | 0.479 | 0.662 | 110.71 | 27.0 |
| 17.0 | -0.15 | -0.12 | -0.17 | 0.00 | 0.00 | 0.00 | 0.56 | 0.55 | 0.57 | 0.00 | 0.00 | 0.00 | 0.466 | 0.604 | 104.12 | 25.8 |
| 17.5 | -0.10 | -0.06 | -0.10 | 0.00 | 0.00 | 0.00 | 0.47 | 0.53 | 0.51 | 0.00 | 0.00 | 0.00 | 0.461 | 0.548 | 97.12 | 24.3 |
| 18.0 | -0.01 | 0.00 | -0.04 | 0.00 | 0.00 | 0.00 | 0.44 | 0.47 | 0.45 | 0.00 | 0.00 | 0.00 | 0.468 | 0.485 | 88.54 | 21.7 |
| 18.5 | 0.06 | 0.06 | 0.03 | 0.00 | 0.00 | 0.00 | 0.41 | 0.45 | 0.41 | 0.00 | 0.00 | 0.00 | 0.489 | 0.434 | 81.32 | 18.7 |
| 19.0 | 0.12 | 0.12 | 0.12 | 0.00 | 0.01 | 0.00 | 0.41 | 0.45 | 0.40 | 0.00 | 0.00 | 0.00 | 0.529 | 0.399 | 76.74 | 15.2 |
| 19.5 | 0.12 | 0.09 | 0.11 | 0.00 | 0.00 | 0.00 | 0.39 | 0.37 | 0.38 | 0.00 | 0.00 | 0.00 | 0.501 | 0.380 | 75.15 | 16.4 |
| 20.0 | 0.15 | 0.15 | 0.15 | 0.00 | 0.00 | 0.00 | 0.39 | 0.36 | 0.36 | 0.00 | 0.00 | 0.00 | 0.522 | 0.354 | 71.74 | 14.5 |
| 20.5 | 0.19 | 0.20 | 0.20 | 0.00 | 0.00 | 0.00 | 0.32 | 0.35 | 0.32 | 0.00 | 0.00 | 0.00 | 0.537 | 0.305 | 63.44 | 12.5 |
| 21.0 | 0.18 | 0.18 | 0.19 | 0.00 | 0.00 | 0.00 | 0.28 | 0.29 | 0.29 | 0.00 | 0.00 | 0.00 | 0.512 | 0.280 | 59.51 | 13.4 |
| 21.5 | 0.23 | 0.22 | 0.23 | 0.00 | -0.01 | 0.00 | 0.27 | 0.27 | 0.28 | 0.00 | 0.00 | 0.00 | 0.539 | 0.254 | 55.40 | 11.4 |
| 22.0 | 0.27 | 0.25 | 0.25 | 0.00 | 0.00 | 0.00 | 0.24 | 0.24 | 0.25 | 0.00 | 0.00 | 0.00 | 0.552 | 0.220 | 49.08 | 10.1 |
| 22.5 | 0.29 | 0.29 | 0.28 | 0.00 | 0.00 | 0.00 | 0.23 | 0.23 | 0.23 | 0.00 | 0.00 | 0.00 | 0.571 | 0.199 | 45.49 | 8.9 |
| 23.0 | 0.31 | 0.31 | 0.30 | 0.00 | 0.00 | 0.00 | 0.22 | 0.22 | 0.21 | 0.00 | 0.00 | 0.00 | 0.583 | 0.183 | 42.55 | 8.1 |
| 23.5 | 0.33 | 0.33 | 0.33 | 0.00 | 0.00 | 0.00 | 0.19 | 0.20 | 0.19 | 0.00 | 0.00 | 0.00 | 0.596 | 0.161 | 38.35 | 7.3 |
| 24.0 | 0.35 | 0.35 | 0.35 | 0.00 | 0.00 | 0.00 | 0.17 | 0.18 | 0.16 | 0.00 | 0.00 | 0.00 | 0.607 | 0.140 | 34.02 | 6.7 |

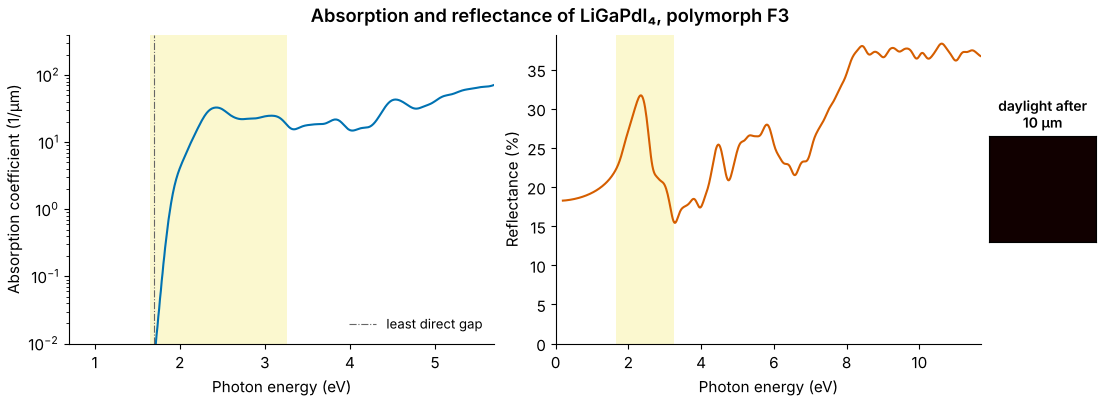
The absorption coefficient of the mean permittivity (left), and the reflectance face on as a mean over polarisations, smoothed by 0.05 eV (middle), moved up by 0.44 eV to HSE06's gap. Yellow marks the visible range. The square is the colour of daylight after 10 µm of the crystal, with no loss to reflection.

Daylight that has passed 10 µm of the crystal has the CIELAB coordinates L* 1, a* 5, b* 1, which is black. With no shift it has L* 0, a* 0, b* 0, which is black. Daylight and the eye are the CIE's standards, D65 and the observer of 1931.

These are the most prominent peaks of the mean ε₂ between bands below 12 eV, after smoothing by 0.1 eV. The shares are those of the transitions within 0.25 eV of each, by the shells on which they start and end.

| Energy (eV) | ε₂ | Largest shares |
| --- | --- | --- |
| 2.38 | 6.72 | I p → Ga s 20%, I p → I p 19% and I p → Pd d 17% |
| 4.52 | 4.32 | I p → I p 18%, Pd d → I p 12% and I p → Pd d 10% |
| 5.78 | 6.18 | I p → I p 17%, I p → Ga p 12% and Pd d → I p 10% |
| 8.04 | 7.46 | I p → I d 17%, I p → I p 13% and I p → Ga s 10% |


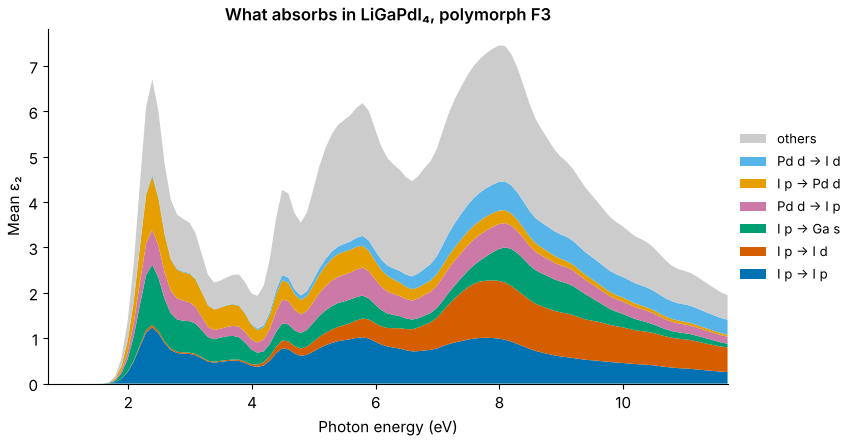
The mean ε₂, moved up by 0.44 eV to HSE06's gap, smoothed by 0.1 eV and split by the shells on which its transitions start and end. The shares are those at the coarser mesh's points, by the states' weights in the atoms' spheres.

#### Energy loss and films

A fast electron loses energy in proportion to −Im(1/ε), which peaks at a plasmon, where ε₁ passes through zero. A peak at which ε₁ stays far from zero comes from transitions between bands, and the main plasmon can lie above the range shown. Local fields, which are left out, move such peaks, and transitions above 30 eV count here only by their static part.

A free-standing film of thickness d passes the share |(1 − r²) e^(iδ) / (1 − r² e^(2iδ))|² of the light, with r = (√ε − 1)/(√ε + 1) and δ = 2π √ε d/λ. The table gives it in %, for the mean permittivity.

| Wavelength (nm) | 50 nm | 200 nm | 1000 nm |
| --- | --- | --- | --- |
| 193 | 1.8 | 0.0 | 0.0 |
| 248 | 8.3 | 0.0 | 0.0 |
| 355 | 28.3 | 2.0 | 0.0 |
| 405 | 19.9 | 0.5 | 0.0 |
| 486 | 16.0 | 0.3 | 0.0 |
| 589 | 24.4 | 9.4 | 0.0 |
| 656 | 34.2 | 57.7 | 17.9 |
| 1064 | 62.9 | 99.4 | 86.6 |
| 1550 | 78.3 | 52.7 | 60.4 |
| 2500 | 90.4 | 49.8 | 100.0 |

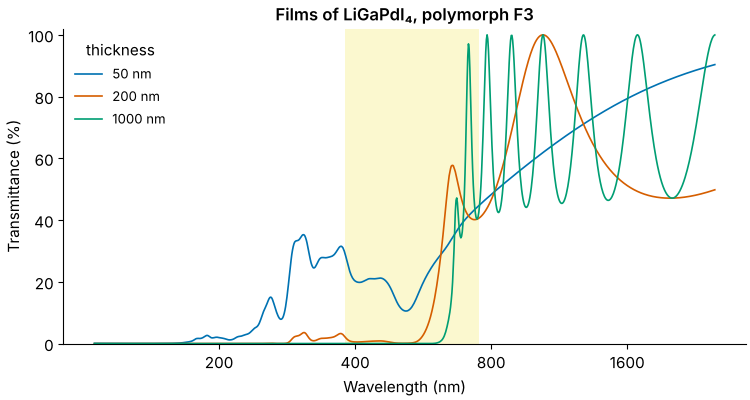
The transmittance of free-standing films of fine grains, with their interference fringes, moved up by 0.44 eV to HSE06's gap. Yellow marks the visible range.

#### Refractive index

Under the gap the principal indices are the roots of the tensor's eigenvalues, and the birefringence is the greatest less the least. The lattice's part, which lowers the index in the infrared, is left out.

| Wavelength (nm) | Least | Middle | Greatest | Mean | Birefringence |
| --- | --- | --- | --- | --- | --- |
| 1064 | 2.501 | 2.570 | 2.719 | 2.597 | 0.218 |
| 1550 | 2.451 | 2.516 | 2.638 | 2.535 | 0.187 |
| 2500 | 2.428 | 2.490 | 2.601 | 2.506 | 0.173 |
| 5000 | 2.417 | 2.479 | 2.585 | 2.494 | 0.168 |

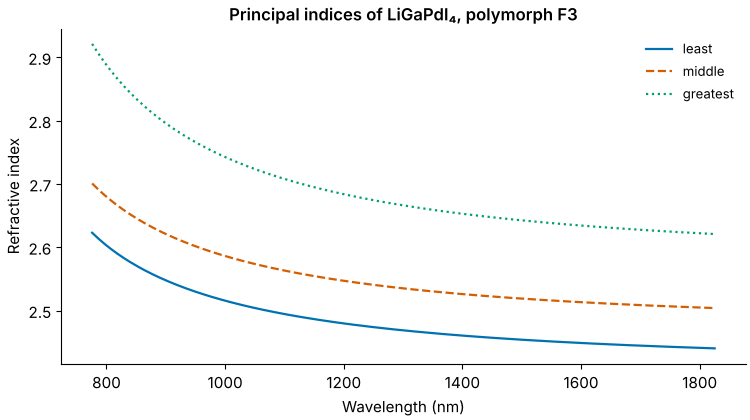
The three principal refractive indices where the crystal doesn't absorb by direct transitions, moved up by 0.44 eV to HSE06's gap. The lattice's part is left out.

Up to 1.27 eV the mean permittivity fits Sellmeier's form n² = 3.9954 + 2.2083 λ²/(λ² − 0.22516), with λ in µm, and misses by 2.9e-04 as a root mean square. From it come the group index, n − λ dn/dλ, and the dispersion of the group velocity, λ³/(2πc²) d²n/dλ². The lattice's part, which turns the dispersion negative in the infrared, is left out.

| Wavelength (nm) | Index | Group index | Dispersion (fs²/mm) |
| --- | --- | --- | --- |
| 1064 | 2.598 | 2.862 | 1931 |
| 1550 | 2.536 | 2.636 | 920 |
| 2500 | 2.507 | 2.541 | 474 |

#### Excitons

The gap is indirect, so this is the exciton between the two band edges, and not the one that light makes directly. The band structure's run gave the edges' curvatures along x, y and z, as inverse masses in units of the free electron's: 0.399, 3.475, 0.325 for holes and 1.228, 1.144, 0.735 for electrons. Their means are 1.400 and 1.036, so the reduced mass is μ = 1/(1.400 + 1.036) = 0.411. With the electronic permittivity ε = 6.20, the hydrogen model binds an exciton by 13.606 eV × μ/ε² = 145 meV, at a radius of 0.529 Å × ε/μ = 8.0 Å. That radius is under 8 Å, the least at which the model is trusted here, so the number only says that the exciton is tightly bound.

#### As a solar absorber

A film of thickness d with a mirror behind it absorbs the share 1 − exp(−2αd) of each energy in the standard spectrum AM1.5G (ASTM G173, 1000 W/m²), which gives its short-circuit current J. Its dark current is taken as the emission of a perfect absorber with its gap of 1.5029 eV, without spin–orbit coupling, at 300 K: J₀ = 2πq (kT)³ (x² + 2x + 2) exp(−x)/(h³c²) = 5.41e-20 mA/cm², with q the electron's charge and x the gap over kT. So a weak edge lowers the current, and isn't allowed to raise the open-circuit voltage, V = kT ln(J/J₀ + 1)/q. The efficiency is the greatest power on the diode's curve, J × V × the fill factor, over the sunlight's. All the sunlight above the gap would give 28.9 mA/cm² and 32.1%, which is Shockley and Queisser's limit. Defects, reflection and transport are left out.

| Thickness (nm) | J (mA/cm²) | Share of the light above the gap (%) | V (V) | Fill factor | Efficiency (%) |
| --- | --- | --- | --- | --- | --- |
| 50 | 12.45 | 43 | 1.212 | 0.898 | 13.6 |
| 100 | 14.80 | 51 | 1.217 | 0.899 | 16.2 |
| 200 | 16.35 | 57 | 1.219 | 0.899 | 17.9 |
| 500 | 17.83 | 62 | 1.221 | 0.899 | 19.6 |
| 1000 | 18.68 | 65 | 1.223 | 0.899 | 20.5 |
| 2000 | 19.42 | 67 | 1.224 | 0.899 | 21.4 |
| 5000 | 20.29 | 70 | 1.225 | 0.899 | 22.3 |

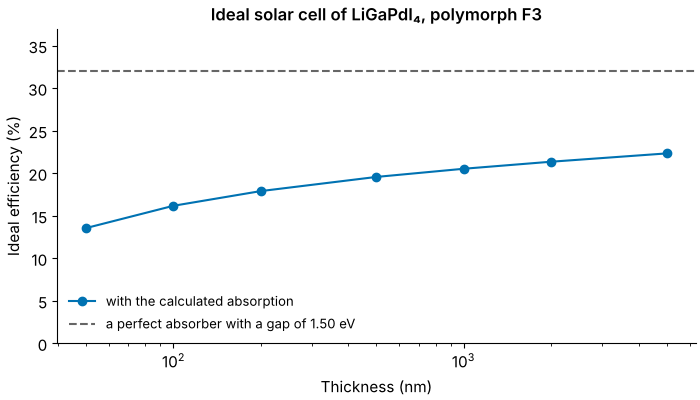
An ideal solar cell's efficiency against the film's thickness, with two passes of the light and a perfect absorber's dark current.

#### Error bars

Each value was found again from the coarser mesh's spectrum, and with the gap raised by its own error bar. Its error bar is the root of the sum of the two changes' squares. That covers the sampling of the Brillouin zone alone. The last column has each value with r²SCAN+rVV10's own gap, and so shows how much it hangs on the functional. Neither covers excitons, local fields or the lattice's motion.

|  | Finer mesh | Coarser mesh | Gap raised by its error bar | ± | With no shift |
| --- | --- | --- | --- | --- | --- |
| Mean electronic permittivity after the shift | 6.203 | 6.199 | 6.116 | 0.088 | 6.772 |
| Least principal permittivity | 5.827 | 5.824 | 5.752 | 0.075 | 6.311 |
| Greatest principal permittivity | 6.656 | 6.648 | 6.551 | 0.105 | 7.347 |
| Mean index at 1064 nm | 2.5968 | 2.5967 | 2.5701 | 0.0267 | – |
| Birefringence at 1064 nm without local fields | 0.2178 | 0.2198 | 0.2076 | 0.0104 | – |
| Energy at which absorption first reaches 1 per µm (eV) | 1.886 | 1.930 | 1.963 | 0.088 | 1.464 |
| Absorption 0.5 eV above the least direct gap (1/µm) | 14.82 | 16.56 | 15.38 | 1.83 | 11.74 |
| Absorption 1 eV above the least direct gap (1/µm) | 22.24 | 21.07 | 22.96 | 1.38 | 18.32 |
| Ideal solar efficiency of a 500 nm film (%) | 19.57 | 18.29 | 18.60 | 1.60 | 21.81 |
| Ideal solar efficiency of a 2 µm film (%) | 21.36 | 19.69 | 20.34 | 1.95 | 23.55 |
| Solar limit of a perfect absorber with the same gap (%) | 32.05 | 32.05 | 30.88 | 1.17 | 32.08 |
| Reflectance at 589 nm (%) | 28.85 | 29.36 | 27.51 | 1.44 | 27.31 |

The error bar of HSE06's gaps is the 0.0787 eV between its two meshes, and covers the mesh alone.

#### Limits

The least gap is 0.20 eV under the least direct one, and absorption between the two, which needs a phonon, is left out.

The shift rests on HSE06. Another hybrid can give another gap, which the error bars don't cover.

The exciton's radius is too small for the hydrogen model, so its binding is only a rough size.

Local fields differ between the axes, so they can change the birefringence by far more than its error bar here. A self-consistent response to a field includes them, and this spectrum doesn't.

Gaussians at a few k-points give the absorption just above the edge as separate bumps, and what they spill under the least direct gap is cut from ε₂ but kept in ε₁. So the onset and any thin film's efficiency are rough.



Further known sources of error: the limited number of empty bands.

## Carrier masses of LiGaPdI4 (F3)

The bands are VASP's, in r²SCAN, with a Hubbard U where the polymorph has one.

The values are those of state F3-1, which stands for the polymorph.

### The bands

The cell, in Å, is the one relaxed in r²SCAN+rVV10, with 28 atoms. Tensors below are in its Cartesian frame, directions in square brackets are the nearest short multiples of its vectors, within 8°, and k-points are fractions of its reciprocal vectors.

```
    7.4637    -0.0015     0.0010
   -0.0010     8.1420     0.0350
    0.0145     4.1214    14.3204
```

The density was found in r²SCAN without spin–orbit coupling, in VASP, with plane waves to 500 eV on a 4×4×2 mesh. rVV10, which serves the forces, is left out.

VASP printed these iterations, with the energy, its change and the residuals:

```
       N       E                     dE             d eps       ncg     rms          rms(c)
DAV:   1    -0.560863384990E+03   -0.56086E+03   -0.71340E+00  8384   0.126E+01    0.686E+00
DAV:   2    -0.560762834562E+03    0.10055E+00   -0.67985E-01  9208   0.948E+00    0.463E+00
DAV:   3    -0.560772742834E+03   -0.99083E-02   -0.20998E-01  9240   0.413E+00    0.338E+00
DAV:   4    -0.560778291986E+03   -0.55492E-02   -0.59955E-02 10536   0.739E-01    0.283E+00
DAV:   5    -0.560779353413E+03   -0.10614E-02   -0.47982E-02 10848   0.860E-01    0.226E+00
DAV:   6    -0.560776924434E+03    0.24290E-02   -0.11488E-02 10368   0.793E-01    0.105E+00
DAV:   7    -0.560778774103E+03   -0.18497E-02   -0.30168E-03  9288   0.537E-01    0.114E+00
DAV:   8    -0.560779528711E+03   -0.75461E-03   -0.14539E-03  8096   0.109E-01    0.185E+00
DAV:   9    -0.560779143850E+03    0.38486E-03   -0.37739E-04  6840   0.629E-02    0.155E+00
DAV:  10    -0.560778501612E+03    0.64224E-03   -0.10178E-04  5168   0.880E-02    0.988E-01
DAV:  11    -0.560778045737E+03    0.45587E-03   -0.10289E-04  5304   0.544E-02    0.574E-01
DAV:  12    -0.560777967220E+03    0.78517E-04   -0.59595E-05  4808   0.473E-02    0.493E-01
DAV:  13    -0.560777901904E+03    0.65316E-04   -0.40050E-05  4504   0.483E-02    0.432E-01
DAV:  14    -0.560777736682E+03    0.16522E-03   -0.40235E-05  4488   0.398E-02    0.262E-01
DAV:  15    -0.560777597930E+03    0.13875E-03   -0.43369E-05  4480   0.356E-02    0.106E-01
DAV:  16    -0.560777540347E+03    0.57583E-04   -0.27701E-05  4480   0.378E-02    0.415E-02
DAV:  17    -0.560777529806E+03    0.10541E-04   -0.18081E-05  4472   0.271E-02    0.307E-02
DAV:  18    -0.560777522202E+03    0.76043E-05   -0.11572E-05  4424   0.238E-02    0.238E-02
DAV:  19    -0.560777520958E+03    0.12439E-05   -0.84258E-06  4248   0.180E-02
   1 F= -.56077752E+03 E0= -.56077752E+03  d E =-.551456E-87
```

Transport needs the bands' slopes within a few kT of each edge, which a uniform mesh smooths over where a valley is narrow. So the levels were found on a 6×6×4 mesh, and its spacing was then halved, up to three times, wherever a band bends sharply near an edge. That gave 242 distinct k-points, 76 of them on the uniform mesh. 16 valence and 4 conduction bands come within 1.2 eV of the edges, and BoltzTraP2 fitted each by a Fourier series that reaches 106 Å in real space. The density, the levels and the fit took 9264 s on 16 CPUs (AMD EPYC).

These are the levels in eV that VASP returned at the 160 k-points that come nearest to either edge, with the nearest first. V1 is the highest valence level and C1 the lowest conduction level.

| k | V3 | V2 | V1 | C1 | C2 | C3 |
| --- | --- | --- | --- | --- | --- | --- |
| (0.5, 0, 0.5) | 2.7299 | 2.9753 | 2.9855 | 4.2597 | 4.4494 | 4.8734 |
| (0, 0, 0) | 2.8981 | 3.0916 | 3.1785 | 4.5943 | 4.7663 | 4.7837 |
| (0, 0, 0.125) | 2.8811 | 3.0945 | 3.1749 | 4.6141 | 4.7312 | 4.8158 |
| (0.083, 0, 0) | 2.8908 | 3.0754 | 3.1713 | 4.5990 | 4.7369 | 4.7607 |
| (0.5, 0, 0.375) | 2.7237 | 2.9366 | 3.0191 | 4.2679 | 4.4437 | 4.8712 |
| (0.083, 0, 0.125) | 2.8731 | 3.0789 | 3.1674 | 4.6187 | 4.7118 | 4.7811 |
| (0.083, 0, −0.125) | 2.8717 | 3.0789 | 3.1674 | 4.6163 | 4.6985 | 4.8047 |
| (0, 0, 0.25) | 2.8389 | 3.1031 | 3.1646 | 4.6564 | 4.7042 | 4.8339 |
| (0.5, 0.083, 0.5) | 2.7264 | 2.9331 | 2.9600 | 4.2786 | 4.4508 | 4.8812 |
| (0.5, 0.083, −0.375) | 2.7247 | 2.9187 | 2.9712 | 4.2804 | 4.4493 | 4.8821 |
| (0.083, 0, −0.25) | 2.8254 | 3.0888 | 3.1565 | 4.6429 | 4.6859 | 4.8400 |
| (0.083, 0, 0.25) | 2.8279 | 3.0889 | 3.1564 | 4.6489 | 4.6933 | 4.8103 |
| (0.417, 0, 0.5) | 2.7170 | 2.9853 | 2.9943 | 4.2825 | 4.4797 | 4.8674 |
| (0.167, 0, 0) | 2.8716 | 3.0303 | 3.1516 | 4.6106 | 4.6609 | 4.7090 |
| (0, 0, 0.375) | 2.7891 | 3.1164 | 3.1496 | 4.6564 | 4.7418 | 4.8249 |
| (0.417, 0, −0.375) | 2.7165 | 2.9483 | 3.0269 | 4.2891 | 4.4751 | 4.8557 |
| (0.5, 0, 0.25) | 2.7240 | 2.8915 | 3.0491 | 4.2911 | 4.4268 | 4.8776 |
| (0.5, 0.083, 0.375) | 2.7146 | 2.8928 | 2.9921 | 4.2911 | 4.4417 | 4.8845 |
| (0.167, 0, −0.125) | 2.8511 | 3.0355 | 3.1472 | 4.6088 | 4.6400 | 4.7490 |
| (0.167, 0, 0.125) | 2.8530 | 3.0354 | 3.1471 | 4.6094 | 4.6744 | 4.7091 |
| (0.417, 0, 0.375) | 2.7179 | 2.9465 | 3.0276 | 4.2933 | 4.4720 | 4.8564 |
| (0.5, 0.083, −0.25) | 2.7125 | 2.8755 | 3.0006 | 4.2966 | 4.4374 | 4.8881 |
| (0.083, 0, 0.375) | 2.7749 | 3.1039 | 3.1404 | 4.6325 | 4.7448 | 4.8152 |
| (0.083, 0, −0.375) | 2.7718 | 3.1038 | 3.1404 | 4.6284 | 4.7376 | 4.8353 |
| (0.417, −0.083, 0.5) | 2.7121 | 2.9430 | 2.9671 | 4.2997 | 4.4800 | 4.8709 |
| (0.417, 0.083, −0.375) | 2.7122 | 2.9292 | 2.9785 | 4.3011 | 4.4788 | 4.8686 |
| (0.417, 0.083, 0.5) | 2.7134 | 2.9414 | 2.9687 | 4.3012 | 4.4789 | 4.8728 |
| (0.417, −0.083, 0.375) | 2.7140 | 2.9268 | 2.9797 | 4.3036 | 4.4768 | 4.8705 |
| (0.167, 0, 0.25) | 2.8037 | 3.0494 | 3.1345 | 4.5863 | 4.7012 | 4.7423 |
| (0.167, 0, −0.25) | 2.8003 | 3.0496 | 3.1345 | 4.5770 | 4.6772 | 4.7852 |
| (0, 0, 0.5) | 2.7452 | 3.1318 | 3.1334 | 4.6493 | 4.7879 | 4.7978 |
| (0.417, −0.083, −0.375) | 2.7078 | 2.9038 | 2.9991 | 4.3112 | 4.4715 | 4.8655 |
| (0.417, 0, −0.25) | 2.7258 | 2.9047 | 3.0563 | 4.3122 | 4.4581 | 4.8558 |
| (0.25, 0, 0) | 2.8357 | 2.9654 | 3.1254 | 4.5578 | 4.5606 | 4.7254 |
| (0, 0.083, 0.125) | 2.8990 | 3.0483 | 3.1250 | 4.5920 | 4.7364 | 4.7887 |
| (0, 0.083, 0) | 2.9059 | 3.0473 | 3.1248 | 4.5849 | 4.7466 | 4.7777 |
| (0.083, 0, 0.5) | 2.7290 | 3.1211 | 3.1228 | 4.6222 | 4.7870 | 4.8003 |
| (0.5, 0.083, 0.25) | 2.7087 | 2.8494 | 3.0165 | 4.3160 | 4.4225 | 4.8943 |
| (0.417, 0.083, 0.375) | 2.7129 | 2.9016 | 3.0002 | 4.3162 | 4.4678 | 4.8664 |
| (0.417, 0.083, −0.25) | 2.7101 | 2.8874 | 3.0077 | 4.3164 | 4.4672 | 4.8670 |
| (0, 0.083, −0.125) | 2.8775 | 3.0524 | 3.1205 | 4.6167 | 4.7107 | 4.8142 |
| (0.25, 0, 0.125) | 2.8194 | 2.9734 | 3.1202 | 4.5239 | 4.5996 | 4.7259 |
| (0.25, 0, −0.125) | 2.8176 | 2.9739 | 3.1201 | 4.5146 | 4.5954 | 4.7418 |
| (0, 0.083, 0.25) | 2.8611 | 3.0553 | 3.1200 | 4.6336 | 4.7044 | 4.8218 |
| (0.417, 0, 0.25) | 2.7269 | 2.9028 | 3.0565 | 4.3189 | 4.4532 | 4.8550 |
| (0.083, 0.083, 0.125) | 2.8919 | 3.0336 | 3.1195 | 4.6019 | 4.7179 | 4.7542 |
| (0.083, 0.083, 0) | 2.8985 | 3.0322 | 3.1193 | 4.5947 | 4.7137 | 4.7606 |
| (0.083, −0.083, 0) | 2.8988 | 3.0320 | 3.1190 | 4.5951 | 4.7278 | 4.7445 |
| (0.083, −0.083, −0.125) | 2.8910 | 3.0332 | 3.1190 | 4.6008 | 4.7042 | 4.7723 |
| (0.417, −0.083, 0.25) | 2.7159 | 2.8850 | 3.0082 | 4.3220 | 4.4629 | 4.8674 |
| (0.167, 0, 0.375) | 2.7434 | 3.0697 | 3.1156 | 4.5594 | 4.7513 | 4.7671 |
| (0.167, 0, −0.375) | 2.7390 | 3.0699 | 3.1155 | 4.5534 | 4.7266 | 4.8128 |
| (0.083, 0.083, −0.125) | 2.8680 | 3.0380 | 3.1145 | 4.6228 | 4.6801 | 4.8006 |
| (0.5, 0.083, −0.125) | 2.7142 | 2.8315 | 3.0217 | 4.3240 | 4.4157 | 4.8980 |
| (0.083, −0.083, 0.125) | 2.8693 | 3.0379 | 3.1143 | 4.6240 | 4.6928 | 4.7799 |
| (0.5, 0, 0.125) | 2.7470 | 2.8491 | 3.0683 | 4.3244 | 4.4001 | 4.8863 |
| (0.083, 0.083, 0.25) | 2.8524 | 3.0419 | 3.1138 | 4.6375 | 4.6885 | 4.7884 |
| (0.083, −0.083, −0.25) | 2.8504 | 3.0414 | 3.1133 | 4.6356 | 4.6769 | 4.8112 |
| (0, 0.083, −0.25) | 2.8296 | 3.0629 | 3.1113 | 4.6571 | 4.7006 | 4.8305 |
| (0, 0.083, 0.375) | 2.8113 | 3.0671 | 3.1090 | 4.6598 | 4.7159 | 4.8260 |
| (0.25, 0, 0.25) | 2.7740 | 2.9947 | 3.1053 | 4.4873 | 4.6342 | 4.7477 |
| (0.25, 0, −0.25) | 2.7708 | 2.9956 | 3.1051 | 4.4768 | 4.6294 | 4.7672 |
| (0.083, 0.083, −0.25) | 2.8171 | 3.0501 | 3.1045 | 4.6385 | 4.6925 | 4.8315 |
| (0.083, −0.083, 0.25) | 2.8191 | 3.0501 | 3.1043 | 4.6414 | 4.7018 | 4.8051 |
| (0.5, 0.167, 0.5) | 2.7186 | 2.8439 | 2.8838 | 4.3347 | 4.4548 | 4.9016 |
| (0.167, 0.083, 0) | 2.8798 | 2.9901 | 3.1034 | 4.6143 | 4.6401 | 4.7141 |
| (0.167, 0.083, 0.125) | 2.8733 | 2.9922 | 3.1032 | 4.6097 | 4.6723 | 4.6904 |
| (0.167, −0.083, 0) | 2.8799 | 2.9897 | 3.1029 | 4.6091 | 4.6655 | 4.6927 |
| (0.167, −0.083, −0.125) | 2.8719 | 2.9917 | 3.1025 | 4.6155 | 4.6349 | 4.7245 |
| (0.417, −0.083, −0.25) | 2.7131 | 2.8624 | 3.0230 | 4.3361 | 4.4518 | 4.8705 |
| (0.083, 0.083, 0.375) | 2.8005 | 3.0555 | 3.1016 | 4.6390 | 4.7206 | 4.8068 |
| (0.083, −0.083, −0.375) | 2.7978 | 3.0551 | 3.1012 | 4.6354 | 4.7122 | 4.8350 |
| (0.333, 0, 0) | 2.7822 | 2.8955 | 3.0998 | 4.4562 | 4.4694 | 4.7983 |
| (0.5, 0.167, −0.25) | 2.7157 | 2.8181 | 2.8943 | 4.3387 | 4.4509 | 4.9079 |
| (0, 0.083, −0.375) | 2.7809 | 3.0774 | 3.0977 | 4.6532 | 4.7509 | 4.8134 |
| (0.167, 0.083, −0.125) | 2.8485 | 2.9983 | 3.0973 | 4.5974 | 4.6471 | 4.7503 |
| (0.167, −0.083, 0.125) | 2.8499 | 2.9981 | 3.0970 | 4.5994 | 4.6820 | 4.7087 |
| (0.167, 0.083, 0.25) | 2.8328 | 3.0040 | 3.0956 | 4.5952 | 4.6917 | 4.7172 |
| (0.417, 0.083, 0.25) | 2.7218 | 2.8603 | 3.0237 | 4.3431 | 4.4466 | 4.8701 |
| (0.167, −0.083, −0.25) | 2.8300 | 3.0035 | 3.0948 | 4.5897 | 4.6600 | 4.7603 |
| (0.417, 0.083, −0.125) | 2.7229 | 2.8459 | 3.0284 | 4.3443 | 4.4448 | 4.8734 |
| (0.167, 0, 0.5) | 2.6895 | 3.0918 | 3.0941 | 4.5469 | 4.7593 | 4.8109 |
| (0.333, 0, 0.125) | 2.7710 | 2.9087 | 3.0940 | 4.4269 | 4.4982 | 4.7973 |
| (0, 0.083, 0.5) | 2.7652 | 3.0820 | 3.0938 | 4.6521 | 4.7704 | 4.8001 |
| (0.333, 0, −0.125) | 2.7690 | 2.9099 | 3.0938 | 4.4161 | 4.5049 | 4.8019 |
| (0.417, 0, −0.125) | 2.7510 | 2.8641 | 3.0751 | 4.3465 | 4.4305 | 4.8613 |
| (0.5, 0.083, 0.125) | 2.7253 | 2.8091 | 3.0302 | 4.3478 | 4.3954 | 4.9028 |
| (0.333, 0, 0.5) | 2.6878 | 3.0132 | 3.0195 | 4.3486 | 4.5602 | 4.8509 |
| (0.083, 0.083, −0.375) | 2.7671 | 3.0666 | 3.0897 | 4.6266 | 4.7490 | 4.8226 |
| (0.083, −0.083, 0.375) | 2.7693 | 3.0665 | 3.0894 | 4.6282 | 4.7585 | 4.8038 |
| (0.417, −0.083, 0.125) | 2.7287 | 2.8444 | 3.0284 | 4.3512 | 4.4393 | 4.8727 |
| (0.5, 0, 0) | 2.7656 | 2.8254 | 3.0750 | 4.3532 | 4.3740 | 4.8900 |
| (0.083, 0.083, 0.5) | 2.7540 | 3.0723 | 3.0849 | 4.6264 | 4.7776 | 4.7942 |
| (0.167, 0.083, −0.25) | 2.7949 | 3.0150 | 3.0848 | 4.5692 | 4.6909 | 4.7821 |
| (0.083, −0.083, 0.5) | 2.7511 | 3.0720 | 3.0846 | 4.6252 | 4.7675 | 4.8090 |
| (0.167, −0.083, 0.25) | 2.7971 | 3.0146 | 3.0846 | 4.5754 | 4.7209 | 4.7378 |
| (0.417, 0, 0.125) | 2.7516 | 2.8628 | 3.0752 | 4.3540 | 4.4246 | 4.8602 |
| (0.333, 0, −0.375) | 2.7055 | 2.9795 | 3.0497 | 4.3550 | 4.5548 | 4.8260 |
| (0.25, 0, 0.375) | 2.7123 | 3.0232 | 3.0826 | 4.4585 | 4.6576 | 4.7858 |
| (0.5, 0.083, 0) | 2.7332 | 2.7977 | 3.0320 | 4.3559 | 4.3878 | 4.9043 |
| (0.25, 0, −0.375) | 2.7084 | 3.0241 | 3.0821 | 4.4519 | 4.6560 | 4.7998 |
| (0.417, 0, 0) | 2.7685 | 2.8422 | 3.0816 | 4.3809 | 4.3997 | 4.8637 |
| (0.167, 0.083, 0.375) | 2.7773 | 3.0227 | 3.0805 | 4.5703 | 4.7354 | 4.7461 |
| (0.25, 0.083, 0) | 2.8432 | 2.9306 | 3.0803 | 4.5405 | 4.5703 | 4.7381 |
| (0.25, −0.083, 0) | 2.8430 | 2.9303 | 3.0798 | 4.5449 | 4.5702 | 4.7331 |
| (0.167, −0.083, −0.375) | 2.7736 | 3.0222 | 3.0797 | 4.5642 | 4.7064 | 4.7908 |
| (0.25, 0.083, 0.125) | 2.8380 | 2.9336 | 3.0795 | 4.5368 | 4.5803 | 4.7335 |
| (0.25, −0.083, −0.125) | 2.8363 | 2.9335 | 3.0787 | 4.5305 | 4.5788 | 4.7424 |
| (0.333, 0, 0.375) | 2.6956 | 2.9777 | 3.0505 | 4.3612 | 4.5513 | 4.8224 |
| (0.333, 0, 0.25) | 2.7369 | 2.9401 | 3.0769 | 4.3894 | 4.5300 | 4.8037 |
| (0.333, 0, −0.25) | 2.7336 | 2.9419 | 3.0765 | 4.3793 | 4.5353 | 4.8093 |
| (0.333, −0.083, 0.5) | 2.6858 | 2.9690 | 2.9901 | 4.3625 | 4.5559 | 4.8497 |
| (0.333, 0.083, −0.375) | 2.6913 | 2.9565 | 3.0011 | 4.3638 | 4.5545 | 4.8428 |
| (0.333, 0.083, 0.5) | 2.6863 | 2.9675 | 2.9920 | 4.3647 | 4.5546 | 4.8486 |
| (0.5, 0.167, 0.25) | 2.7158 | 2.7681 | 2.9170 | 4.3653 | 4.4281 | 4.9294 |
| (0.25, 0.083, −0.125) | 2.8170 | 2.9430 | 3.0725 | 4.5022 | 4.6031 | 4.7559 |
| (0.25, −0.083, 0.125) | 2.8181 | 2.9423 | 3.0723 | 4.5108 | 4.6068 | 4.7413 |
| (0.333, −0.083, 0.375) | 2.6956 | 2.9540 | 3.0023 | 4.3674 | 4.5522 | 4.8409 |
| (0.25, 0.083, 0.25) | 2.8032 | 2.9507 | 3.0696 | 4.5033 | 4.6155 | 4.7476 |
| (0.417, −0.083, −0.125) | 2.7282 | 2.8262 | 3.0365 | 4.3694 | 4.4234 | 4.8772 |
| (0.25, −0.083, −0.25) | 2.8003 | 2.9509 | 3.0686 | 4.4940 | 4.6121 | 4.7629 |
| (0, 0.417, 0.25) | 2.7202 | 2.8189 | 2.8538 | 4.3706 | 4.5345 | 4.5693 |
| (0.167, 0.083, −0.375) | 2.7408 | 3.0367 | 3.0665 | 4.5536 | 4.7330 | 4.8105 |
| (0.167, −0.083, 0.375) | 2.7434 | 3.0362 | 3.0663 | 4.5566 | 4.7500 | 4.7771 |
| (0, 0.5, 0.25) | 2.7385 | 2.7928 | 2.7984 | 4.3742 | 4.5506 | 4.5535 |
| (0.333, −0.083, −0.375) | 2.7172 | 2.9335 | 3.0199 | 4.3743 | 4.5460 | 4.8281 |
| (0.417, 0.083, 0.125) | 2.7347 | 2.8245 | 3.0369 | 4.3762 | 4.4176 | 4.8766 |
| (0.5, 0.167, 0) | 2.7217 | 2.7378 | 2.9204 | 4.3763 | 4.4175 | 4.9364 |
| (0, 0.417, 0.125) | 2.7204 | 2.8187 | 2.8444 | 4.3774 | 4.5226 | 4.5838 |
| (0.417, 0.083, 0) | 2.7361 | 2.8163 | 3.0385 | 4.3784 | 4.4151 | 4.8784 |
| (0.167, 0.083, 0.5) | 2.7269 | 3.0446 | 3.0599 | 4.5542 | 4.7498 | 4.7944 |
| (0.167, −0.083, 0.5) | 2.7227 | 3.0443 | 3.0592 | 4.5523 | 4.7425 | 4.8184 |
| (0.333, 0.083, −0.25) | 2.7351 | 2.9197 | 3.0281 | 4.3795 | 4.5409 | 4.8245 |
| (0.333, 0.083, 0.375) | 2.7214 | 2.9316 | 3.0214 | 4.3817 | 4.5417 | 4.8252 |
| (0.25, −0.083, 0.25) | 2.7699 | 2.9656 | 3.0567 | 4.4802 | 4.6356 | 4.7678 |
| (0.25, 0.083, −0.25) | 2.7683 | 2.9668 | 3.0566 | 4.4722 | 4.6330 | 4.7820 |
| (0.333, 0.083, 0) | 2.7879 | 2.8673 | 3.0562 | 4.4460 | 4.4833 | 4.8133 |
| (0.25, 0, 0.5) | 2.6681 | 3.0521 | 3.0560 | 4.4454 | 4.6660 | 4.8295 |
| (0.333, −0.083, 0) | 2.7876 | 2.8672 | 3.0559 | 4.4545 | 4.4761 | 4.8119 |
| (0.333, 0.083, 0.125) | 2.7853 | 2.8718 | 3.0550 | 4.4458 | 4.4852 | 4.8113 |
| (0.333, −0.083, −0.125) | 2.7826 | 2.8728 | 3.0543 | 4.4362 | 4.4922 | 4.8139 |
| (0.417, −0.083, 0) | 2.7381 | 2.8163 | 3.0383 | 4.3842 | 4.4097 | 4.8780 |
| (0, 0.5, 0.375) | 2.7475 | 2.7920 | 2.7956 | 4.3856 | 4.4859 | 4.6166 |
| (0.25, 0.083, 0.375) | 2.7506 | 2.9767 | 3.0509 | 4.4744 | 4.6416 | 4.7789 |
| (0.333, −0.083, 0.25) | 2.7371 | 2.9174 | 3.0286 | 4.3877 | 4.5362 | 4.8207 |
| (0, 0.5, 0.125) | 2.7494 | 2.7799 | 2.7959 | 4.3879 | 4.4864 | 4.6184 |
| (0.25, −0.083, −0.375) | 2.7471 | 2.9771 | 3.0497 | 4.4670 | 4.6403 | 4.7914 |
| (0.333, 0.083, −0.125) | 2.7708 | 2.8866 | 3.0469 | 4.4090 | 4.5158 | 4.8165 |
| (0.333, −0.083, 0.125) | 2.7723 | 2.8853 | 3.0469 | 4.4188 | 4.5098 | 4.8123 |
| (0.333, 0.083, 0.25) | 2.7618 | 2.8970 | 3.0431 | 4.4106 | 4.5178 | 4.8134 |
| (0.333, −0.083, −0.25) | 2.7580 | 2.8986 | 3.0420 | 4.4006 | 4.5235 | 4.8177 |
| (0.083, 0.5, −0.25) | 2.7261 | 2.7724 | 2.8044 | 4.3978 | 4.5604 | 4.5636 |
| (0.083, 0.5, 0.25) | 2.7273 | 2.7717 | 2.8046 | 4.3983 | 4.5586 | 4.5644 |
| (0, 0.417, 0.375) | 2.7277 | 2.8149 | 2.8394 | 4.3997 | 4.4938 | 4.6178 |
| (0.083, −0.417, −0.25) | 2.7064 | 2.7897 | 2.8620 | 4.4026 | 4.5389 | 4.5705 |
| (0.083, 0.417, 0.25) | 2.7054 | 2.7905 | 2.8622 | 4.4036 | 4.5365 | 4.5715 |
| (0.25, −0.083, 0.375) | 2.7159 | 2.9945 | 3.0341 | 4.4598 | 4.6529 | 4.8064 |
| (0.25, 0.083, −0.375) | 2.7142 | 2.9959 | 3.0337 | 4.4561 | 4.6522 | 4.8159 |
| (0.333, −0.167, 0.5) | 2.7020 | 2.8698 | 2.9050 | 4.4049 | 4.5417 | 4.8553 |
| (0.333, 0.167, −0.25) | 2.7347 | 2.8477 | 2.9187 | 4.4078 | 4.5366 | 4.8486 |

BoltzTraP2 returned 3.1785 eV for the valence band's top and 4.2599 eV for the conduction band's bottom. Their difference is a gap of 1.081 eV, against 1.069 eV in the run that relaxed the cell, which had rVV10 and other settings. A semilocal gap is too narrow, and a hybrid functional widens it by mixing in exact exchange. In separate runs in our DFT code, the dielectric-dependent hybrid of r²SCAN made this state's gap 0.825 eV wider than r²SCAN did, so for transport the two sides were moved that much further apart. That matters only for carriers that heat excites across it, and leaves the masses as they are.

A series can swing between its points, so 40 further k-points beside the edges were calculated and kept out of the fit:

| k | V1 calculated | V1 fitted | C1 calculated | C1 fitted |
| --- | --- | --- | --- | --- |
| (0.005, −0.012, −0.011) | 3.1774 | 3.1775 | 4.5941 | 4.5941 |
| (−0.026, −0.009, 0.028) | 3.1769 | 3.1771 | 4.5959 | 4.5949 |
| (−0.016, 0.032, −0.071) | 3.1684 | 3.1695 | 4.6028 | 4.6023 |
| (−0.068, 0.059, 0.057) | 3.1471 | 3.1477 | 4.5943 | 4.5921 |
| (0.005, −0.012, 0.239) | 3.1639 | 3.1640 | 4.6551 | 4.6552 |
| (−0.026, −0.009, 0.278) | 3.1596 | 3.1601 | 4.6592 | 4.6586 |
| (−0.016, 0.032, 0.179) | 3.1647 | 3.1647 | 4.6251 | 4.6267 |
| (−0.068, 0.059, 0.307) | 3.1325 | 3.1334 | 4.6481 | 4.6476 |
| (0.171, −0.012, −0.011) | 3.1491 | 3.1492 | 4.6105 | 4.6100 |
| (0.14, −0.009, 0.028) | 3.1579 | 3.1580 | 4.6094 | 4.6121 |
| (0.15, 0.032, −0.071) | 3.1468 | 3.1475 | 4.6156 | 4.6159 |
| (0.099, 0.059, 0.057) | 3.1428 | 3.1433 | 4.6003 | 4.6009 |
| (0.171, −0.012, 0.239) | 3.1325 | 3.1325 | 4.5821 | 4.5822 |
| (0.14, −0.009, 0.278) | 3.1378 | 3.1384 | 4.6049 | 4.6057 |
| (0.15, 0.032, 0.179) | 3.1421 | 3.1421 | 4.6173 | 4.6148 |
| (0.099, 0.059, 0.307) | 3.1273 | 3.1282 | 4.6385 | 4.6388 |
| (0.171, −0.012, −0.261) | 3.1314 | 3.1316 | 4.5708 | 4.5706 |
| (0.14, −0.009, −0.222) | 3.1459 | 3.1456 | 4.6108 | 4.6096 |
| (0.15, 0.032, −0.321) | 3.1207 | 3.1218 | 4.5766 | 4.5768 |
| (0.099, 0.059, −0.193) | 3.1317 | 3.1323 | 4.6360 | 4.6319 |
| (0.338, −0.012, 0.489) | 3.0175 | 3.0172 | 4.3441 | 4.3441 |
| (0.307, −0.009, −0.472) | 3.0356 | 3.0325 | 4.3766 | 4.3766 |
| (0.317, 0.032, 0.429) | 3.0412 | 3.0379 | 4.3746 | 4.3744 |
| (0.265, 0.059, −0.443) | 3.0341 | 3.0357 | 4.4313 | 4.4312 |
| (−0.495, −0.012, 0.239) | 3.0492 | 3.0491 | 4.2923 | 4.2921 |
| (0.474, −0.009, 0.278) | 3.0426 | 3.0435 | 4.2874 | 4.2877 |
| (0.484, 0.032, 0.179) | 3.0579 | 3.0577 | 4.3175 | 4.3169 |
| (0.432, 0.059, 0.307) | 3.0287 | 3.0301 | 4.3117 | 4.3114 |
| (−0.495, −0.012, 0.489) | 2.9851 | 2.9852 | 4.2601 | 4.2601 |
| (0.474, −0.009, −0.472) | 2.9925 | 2.9893 | 4.2625 | 4.2625 |
| (0.484, 0.032, 0.429) | 3.0031 | 2.9997 | 4.2676 | 4.2673 |
| (0.432, 0.059, −0.443) | 2.9785 | 2.9806 | 4.2835 | 4.2833 |
| (−0.495, 0.155, 0.489) | 2.8983 | 2.8972 | 4.3251 | 4.3259 |
| (0.474, 0.158, −0.472) | 2.8887 | 2.8906 | 4.3280 | 4.3281 |
| (0.484, 0.199, 0.429) | 2.8587 | 2.8625 | 4.3710 | 4.3670 |
| (0.432, 0.226, −0.443) | 2.8221 | 2.8294 | 4.4043 | 4.3932 |
| (−0.495, 0.155, −0.261) | 2.9094 | 2.9083 | 4.3293 | 4.3298 |
| (0.474, 0.158, −0.222) | 2.9110 | 2.9107 | 4.3365 | 4.3371 |
| (0.484, 0.199, −0.321) | 2.8441 | 2.8499 | 4.3637 | 4.3591 |
| (0.432, 0.226, −0.193) | 2.8237 | 2.8368 | 4.4032 | 4.3979 |

Over all the bands, weighted by how near each level is to its edge, the root mean square miss is 1.6 meV. The series doesn't overshoot the calculated edges.

### Valleys and band edges

A valley is a minimum of a band's distance from the gap. Minima with a barrier of under 15 meV between them count as one valley, which is placed at a point of symmetry if it holds one, and its depth is that of its lowest point. These lie within 0.3 eV of their edge. Copies are those that symmetry makes, less any that are joined in that way, and more copies or bands hold more carriers at the same energy.

| Carriers | k | Depth (eV) | Copies | Bands |
| --- | --- | --- | --- | --- |
| holes | (0, 0, 0) | 0.000 | 1 | 1 |
| holes | (0, 0, 0.5) | 0.047 | 1 | 1 |
| holes | (0, −0.125, −0.056) | 0.265 | 2 | 1 |
| electrons | (0.5, 0, 0.5) | 0.000 | 1 | 1 |
| electrons | (0, 0.458, 0.222) | 0.105 | 2 | 1 |
| electrons | (0.5, 0, 0) | 0.114 | 1 | 1 |
| electrons | (0, 0.5, 0) | 0.182 | 1 | 1 |
| electrons | (0, 0.5, 0.5) | 0.183 | 1 | 1 |

The highest valence band is 0.43 eV wide among the calculated points, and the lowest conduction band 0.40 eV.

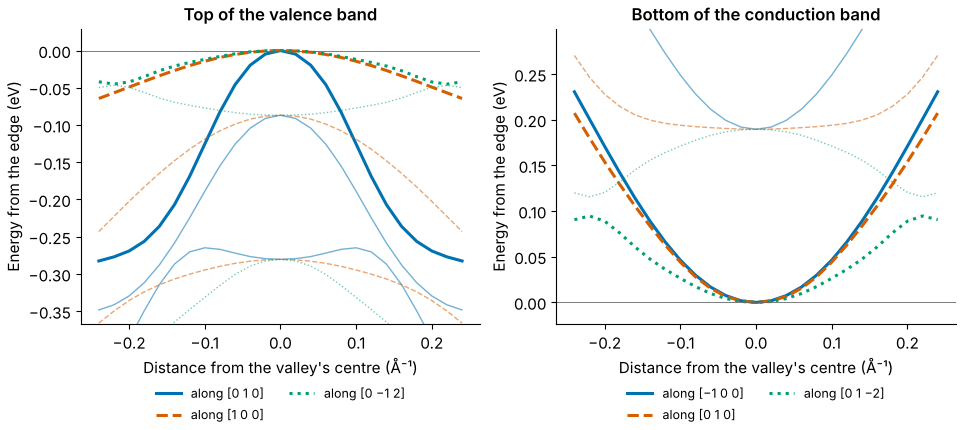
The interpolated bands of LiGaPdI4 (F3) near each edge, in r²SCAN, along the three principal axes of that side's conductivity. Thick lines are the band at the edge, and thin ones any of the next three that come into view. The two panels have their own scales.

The band at the holes' edge, in eV from that edge, through k = (0, 0, 0):

| Distance (Å⁻¹) | Along [0 1 0] | Along [1 0 0] | Along [0 −1 2] |
| --- | --- | --- | --- |
| −0.24 | −0.2826 | −0.0644 | −0.0420 |
| −0.22 | −0.2771 | −0.0568 | −0.0451 |
| −0.20 | −0.2692 | −0.0491 | −0.0422 |
| −0.18 | −0.2563 | −0.0414 | −0.0351 |
| −0.16 | −0.2361 | −0.0339 | −0.0271 |
| −0.14 | −0.2069 | −0.0268 | −0.0208 |
| −0.12 | −0.1690 | −0.0202 | −0.0160 |
| −0.10 | −0.1256 | −0.0144 | −0.0119 |
| −0.08 | −0.0825 | −0.0093 | −0.0079 |
| −0.06 | −0.0459 | −0.0053 | −0.0044 |
| −0.04 | −0.0197 | −0.0023 | −0.0018 |
| −0.02 | −0.0048 | −0.0006 | −0.0004 |
| 0.00 | 0.0000 | 0.0000 | 0.0000 |
| 0.02 | −0.0048 | −0.0006 | −0.0004 |
| 0.04 | −0.0197 | −0.0023 | −0.0018 |
| 0.06 | −0.0459 | −0.0053 | −0.0044 |
| 0.08 | −0.0825 | −0.0093 | −0.0079 |
| 0.10 | −0.1256 | −0.0144 | −0.0119 |
| 0.12 | −0.1690 | −0.0202 | −0.0160 |
| 0.14 | −0.2069 | −0.0268 | −0.0208 |
| 0.16 | −0.2361 | −0.0339 | −0.0271 |
| 0.18 | −0.2563 | −0.0414 | −0.0351 |
| 0.20 | −0.2692 | −0.0491 | −0.0422 |
| 0.22 | −0.2771 | −0.0568 | −0.0451 |
| 0.24 | −0.2826 | −0.0644 | −0.0420 |

Its rise is its mean move away from the gap at ±0.04 Å⁻¹, and a parabola has m/mₑ = 3.81 eV Å² × k² over that rise. These masses are the fitted series' at this one point, and the next section's average over all the warm carriers.

| Along | Rise (meV) | Mass (mₑ) |
| --- | --- | --- |
| [0 1 0] | 19.70 | 0.31 |
| [1 0 0] | 2.30 | 2.7 |
| [0 −1 2] | 1.80 | 3.4 |

The band at the electrons' edge, in eV from that edge, through k = (0.5, 0, 0.5):

| Distance (Å⁻¹) | Along [−1 0 0] | Along [0 1 0] | Along [0 1 −2] |
| --- | --- | --- | --- |
| −0.24 | 0.2306 | 0.2072 | 0.0904 |
| −0.22 | 0.2006 | 0.1799 | 0.0945 |
| −0.20 | 0.1708 | 0.1538 | 0.0888 |
| −0.18 | 0.1418 | 0.1290 | 0.0758 |
| −0.16 | 0.1142 | 0.1055 | 0.0606 |
| −0.14 | 0.0888 | 0.0834 | 0.0472 |
| −0.12 | 0.0660 | 0.0627 | 0.0360 |
| −0.10 | 0.0461 | 0.0439 | 0.0262 |
| −0.08 | 0.0296 | 0.0278 | 0.0171 |
| −0.06 | 0.0166 | 0.0152 | 0.0095 |
| −0.04 | 0.0073 | 0.0064 | 0.0040 |
| −0.02 | 0.0016 | 0.0014 | 0.0008 |
| 0.00 | −0.0002 | −0.0002 | −0.0002 |
| 0.02 | 0.0016 | 0.0014 | 0.0008 |
| 0.04 | 0.0073 | 0.0064 | 0.0040 |
| 0.06 | 0.0166 | 0.0152 | 0.0095 |
| 0.08 | 0.0296 | 0.0278 | 0.0171 |
| 0.10 | 0.0461 | 0.0439 | 0.0262 |
| 0.12 | 0.0660 | 0.0627 | 0.0360 |
| 0.14 | 0.0888 | 0.0834 | 0.0472 |
| 0.16 | 0.1142 | 0.1055 | 0.0606 |
| 0.18 | 0.1418 | 0.1290 | 0.0758 |
| 0.20 | 0.1708 | 0.1538 | 0.0888 |
| 0.22 | 0.2006 | 0.1799 | 0.0945 |
| 0.24 | 0.2306 | 0.2072 | 0.0904 |

Its rises and masses are found in the same way.

| Along | Rise (meV) | Mass (mₑ) |
| --- | --- | --- |
| [−1 0 0] | 7.50 | 0.81 |
| [0 1 0] | 6.60 | 0.92 |
| [0 1 −2] | 4.20 | 1.5 |

### Effective masses

The mass that counts for conduction averages over every valley and band that the carriers occupy. With one time τ between collisions, σ = ne²τ/m, so the calculated σ/τ and n give the tensor 1/m without any knowledge of τ.

For holes at 300 K, BoltzTraP2 returned these densities and conductivities, with σ/τ in 10¹⁶ S/(m s):

| Fermi level into the band (eV) | Holes per cm³ | xx | xy | xz | yy | yz | zz |
| --- | --- | --- | --- | --- | --- | --- | --- |
| −0.210 | 1.39×10¹⁶ | 0.0125 | −0.0002 | 0.0000 | 0.1154 | 0.0003 | 0.0092 |
| −0.190 | 3.02×10¹⁶ | 0.0272 | −0.0003 | 0.0000 | 0.2501 | 0.0007 | 0.0199 |
| −0.170 | 6.54×10¹⁶ | 0.0589 | −0.0007 | 0.0000 | 0.5421 | 0.0015 | 0.0430 |
| −0.150 | 1.42×10¹⁷ | 0.1276 | −0.0016 | 0.0000 | 1.1743 | 0.0032 | 0.0932 |
| −0.130 | 3.07×10¹⁷ | 0.2763 | −0.0035 | 0.0000 | 2.5424 | 0.0070 | 0.2018 |
| −0.110 | 6.63×10¹⁷ | 0.5972 | −0.0075 | 0.0000 | 5.4968 | 0.0152 | 0.4362 |
| −0.090 | 1.43×10¹⁸ | 1.2870 | −0.0161 | 0.0000 | 11.8488 | 0.0328 | 0.9397 |
| −0.070 | 3.07×10¹⁸ | 2.7553 | −0.0345 | 0.0000 | 25.3813 | 0.0704 | 2.0100 |
| −0.050 | 6.49×10¹⁸ | 5.8197 | −0.0725 | −0.0002 | 53.6746 | 0.1496 | 4.2374 |
| −0.030 | 1.34×10¹⁹ | 11.9769 | −0.1483 | −0.0007 | 110.7230 | 0.3118 | 8.6871 |
| −0.010 | 2.67×10¹⁹ | 23.5601 | −0.2883 | −0.0029 | 218.7310 | 0.6307 | 16.9632 |
| +0.010 | 5.00×10¹⁹ | 43.3434 | −0.5206 | −0.0090 | 405.0920 | 1.2239 | 30.8074 |
| +0.030 | 8.70×10¹⁹ | 73.4579 | −0.8573 | −0.0222 | 692.9080 | 2.2532 | 51.2043 |

Between those rows, the 1.0×10¹⁷ holes per cm³ of a net doping of 10¹⁷ have this σ/τ, in the same unit:

```
    0.0901    -0.0011     0.0000
   -0.0011     0.8291     0.0023
    0.0000     0.0023     0.0658
```

Dividing by ne²/mₑ = 0.2818, also in that unit, gives 1/m in 1/mₑ:

```
    0.320    -0.004     0.000
   -0.004     2.942     0.008
    0.000     0.008     0.234
```

Its principal masses are 0.34 along [0 1 0], 3.1 along [1 0 0] and 4.3 along [0 −1 2]. The conductivity mass of grains side by side is their harmonic mean, 0.858 mₑ. The Fermi level lies 0.159 eV from the edge, inside the gap, where one parabolic band of free electrons would hold 5.35×10¹⁶ per cm³. The density-of-states mass is therefore (1.00×10¹⁷/5.35×10¹⁶)^(2/3) = 1.52 mₑ.

With four different tenths of the k-points left out of the fit, though never the two at the edges, the conductivity mass is 0.8546, 0.8566, 0.8591 and 0.8576. Its largest change, 0.0036 mₑ, is taken as the error from the sampling.

For electrons at 300 K, BoltzTraP2 returned these densities and conductivities, with σ/τ in 10¹⁶ S/(m s):

| Fermi level into the band (eV) | Electrons per cm³ | xx | xy | xz | yy | yz | zz |
| --- | --- | --- | --- | --- | --- | --- | --- |
| −0.196 | 1.45×10¹⁶ | 0.0476 | −0.0001 | 0.0018 | 0.0402 | −0.0005 | 0.0221 |
| −0.176 | 3.13×10¹⁶ | 0.1032 | −0.0002 | 0.0039 | 0.0871 | −0.0010 | 0.0479 |
| −0.156 | 6.79×10¹⁶ | 0.2235 | −0.0003 | 0.0084 | 0.1887 | −0.0022 | 0.1038 |
| −0.136 | 1.47×10¹⁷ | 0.4840 | −0.0007 | 0.0181 | 0.4085 | −0.0048 | 0.2248 |
| −0.116 | 3.18×10¹⁷ | 1.0471 | −0.0016 | 0.0391 | 0.8837 | −0.0103 | 0.4861 |
| −0.096 | 6.87×10¹⁷ | 2.2598 | −0.0035 | 0.0843 | 1.9067 | −0.0223 | 1.0484 |
| −0.076 | 1.48×10¹⁸ | 4.8530 | −0.0075 | 0.1804 | 4.0926 | −0.0477 | 2.2482 |
| −0.056 | 3.14×10¹⁸ | 10.3162 | −0.0158 | 0.3806 | 8.6899 | −0.1012 | 4.7636 |
| −0.036 | 6.55×10¹⁸ | 21.4919 | −0.0327 | 0.7807 | 18.0618 | −0.2093 | 9.8586 |
| −0.016 | 1.32×10¹⁹ | 43.1764 | −0.0644 | 1.5218 | 36.1226 | −0.4138 | 19.5526 |
| +0.004 | 2.52×10¹⁹ | 81.9532 | −0.1183 | 2.7369 | 68.0212 | −0.7572 | 36.2667 |
| +0.024 | 4.48×10¹⁹ | 144.5770 | −0.1971 | 4.4252 | 118.5280 | −1.2379 | 61.6230 |
| +0.044 | 7.40×10¹⁹ | 236.1850 | −0.2924 | 6.3598 | 190.5100 | −1.7626 | 95.2373 |

Between those rows, the 1.0×10¹⁷ electrons per cm³ of a net doping of 10¹⁷ have this σ/τ, in the same unit:

```
    0.3290    -0.0005     0.0123
   -0.0005     0.2777    -0.0032
    0.0123    -0.0032     0.1528
```

Dividing by ne²/mₑ = 0.2818, also in that unit, gives 1/m in 1/mₑ:

```
    1.168    -0.002     0.044
   -0.002     0.986    -0.012
    0.044    -0.012     0.542
```

Its principal masses are 0.85 along [1 0 0], 1.0 along [0 1 0] and 1.9 along [0 −1 2]. The conductivity mass of grains side by side is their harmonic mean, 1.11 mₑ. The Fermi level lies 0.146 eV from the edge, inside the gap, where one parabolic band of free electrons would hold 8.69×10¹⁶ per cm³. The density-of-states mass is therefore (1.00×10¹⁷/8.69×10¹⁶)^(2/3) = 1.10 mₑ.

With four different tenths of the k-points left out of the fit, though never the two at the edges, the conductivity mass is 1.112, 1.121, 1.118 and 1.115. Its largest change, 0.0084 mₑ, is taken as the error from the sampling. BoltzTraP2's four fits and sums, for both carriers, took 13 s on 4 CPUs (AMD EPYC).

Hotter carriers reach further from the edge, where a band is no longer a parabola and other valleys begin:

| Carriers | T (K) | Lightest | Middle | Heaviest | Conductivity mass | Density-of-states mass |
| --- | --- | --- | --- | --- | --- | --- |
| holes | 300 | 0.340 | 3.13 | 4.28 | 0.858 | 1.52 |
| holes | 600 | 0.415 | 4.00 | 5.65 | 1.06 | 1.68 |
| holes | 900 | 0.548 | 5.17 | 6.78 | 1.39 | 1.82 |
| electrons | 300 | 0.854 | 1.01 | 1.86 | 1.11 | 1.10 |
| electrons | 600 | 1.03 | 1.26 | 2.86 | 1.42 | 1.35 |
| electrons | 900 | 1.36 | 1.61 | 4.01 | 1.87 | 1.63 |

### The undoped crystal

A band holds carriers as N = 2(m kT/2πħ²)^(3/2) levels at its edge would, with m the density-of-states mass above. Heat then excites nᵢ = √(N_c N_v) exp(−E_g/2kT) of each kind. The gap is 1.081 + 0.825 = 1.906 eV, with the correction from the dielectric-dependent hybrid of r²SCAN, and is kept at its value for atoms at rest. Hybrids differ in how much exact exchange they mix in, and so in the gap. In the calculation of this polymorph's optics, HSE06 widens it by 1.503 − 1.065 = 0.438 eV. That would multiply nᵢ at 300 K by exp((0.825 − 0.438) eV/2kT), which is about 1800, and shows how uncertain nᵢ is.

| T (K) | N_c (per cm³) | N_v (per cm³) | E_g/2kT | nᵢ (per cm³) | Fermi level above the valence top (eV) |
| --- | --- | --- | --- | --- | --- |
| 300 | 2.89×10¹⁹ | 4.69×10¹⁹ | 36.87 | 3570 | 0.960 |
| 600 | 1.11×10²⁰ | 1.54×10²⁰ | 18.44 | 1.29×10¹² | 0.962 |
| 900 | 2.71×10²⁰ | 3.19×10²⁰ | 12.29 | 1.35×10¹⁵ | 0.960 |

### The Hall effect

With one kind of carrier alone, a Hall measurement gives n/r in place of the carriers' density n. With one time between collisions, the factor r is 1 for a single parabolic band, and departs from it where bands are warped or where light and heavy carriers conduct together. The sums were taken on a mesh of 75×63×33. For each carrier, S is the sum of v²(−∂f/∂E) along an axis, in 1/mₑ, and A is that of the slopes times the band's curvature in the plane of two axes, in 1/mₑ². For a field along axis 3, r₃ = A₁₂/(S₁S₂), and likewise for the others. None is given where the carriers would have to move along an axis with a mass over 3, since they would hop. A time that changes with energy would raise r. The fit and these sums took 13 s on 16 CPUs (AMD EPYC).

For electrons, axes 1, 2 and 3 lie along [−1 0 0], [0 1 0] and [0 1 −2].

| T (K) | Per cm³ | S₁ | S₂ | S₃ | A₂₃ | A₁₃ | A₁₂ | r₁ | r₂ | r₃ |
| --- | --- | --- | --- | --- | --- | --- | --- | --- | --- | --- |
| 300 | 10¹⁷ | 1.171 | 0.9857 | 0.5390 | 0.5548 | 0.6305 | 1.152 | 1.04 | 1.00 | 1.00 |
| 300 | 10¹⁹ | 1.166 | 0.9752 | 0.5269 | 0.5387 | 0.6134 | 1.134 | 1.05 | 1.00 | 1.00 |
| 300 | 10²⁰ | 1.123 | 0.8945 | 0.4308 | 0.4221 | 0.4801 | 0.9961 | 1.10 | 0.99 | 0.99 |
| 600 | 10¹⁷ | 0.9697 | 0.7950 | 0.3506 | 0.3290 | 0.3661 | 0.7733 | 1.18 | 1.08 | 1.00 |
| 600 | 10¹⁹ | 0.9651 | 0.7907 | 0.3463 | 0.3239 | 0.3601 | 0.7647 | 1.18 | 1.08 | 1.00 |
| 600 | 10²⁰ | 0.9260 | 0.7566 | 0.3138 | 0.2852 | 0.3144 | 0.6955 | 1.20 | 1.09 | 0.99 |
| 900 | 10¹⁷ | 0.7314 | 0.6206 | 0.2507 | 0.2054 | 0.2218 | 0.4745 | 1.32 | 1.21 | 1.05 |
| 900 | 10¹⁹ | 0.7285 | 0.6184 | 0.2493 | 0.2035 | 0.2196 | 0.4705 | 1.32 | 1.21 | 1.04 |
| 900 | 10²⁰ | 0.7030 | 0.5995 | 0.2371 | 0.1887 | 0.2021 | 0.4363 | 1.33 | 1.22 | 1.04 |

### Limits

A mass's error bar is its largest change when a tenth of the k-points is left out of the fit. That covers the sampling alone, and not the functional or the model. Along [1 0 0] and [0 −1 2] the holes' mass is over 3, so their motion that way would be by hopping, and band transport's values along it aren't to be believed. Two of the holes' bands meet within 0.1 eV of the edge. The series rounds such a crossing, which can move the mass by more than its error bar. Spin–orbit coupling is left out of F3-1, though heavy elements make up much of a band edge in the run that relaxed the cell, so that side's mass is uncertain. No Boltzmann mobility is given. It would need the static permittivity and the elastic constants of this cell from DFT. Whether the crystal can be doped is a question for its defects.
